# Simulated properties of MnSn4HN3, polymorph S429

The nominal charges in MnSn4HN3 are Mn +2, Sn +2, H -1 and N -3. A structure search gave the polymorphs and their orderings their names. “The learned potential” is the interatomic potential of that search. These logs supplement a report on the compound, whose other calculations supply the inputs that aren't derived here.

S429, an ordered state, as relaxed in r²SCAN+rVV10 with no U, in fractional coordinates:
Cmc21; a 3.354, b 18.197, c 10.409, α 90.0, β 90.0, γ 90.0
Mn 4a 0.500 0.330 0.211
Sn 4a 0.500 0.006 0.676
Sn 4a 0.000 0.162 0.266
Sn 4a 0.000 0.284 0.470
Sn 4a 0.500 0.467 0.428
H 4a 0.500 0.126 0.537
N 4a 0.000 0.151 0.915
N 4a 0.000 0.282 0.673
N 4a 0.500 0.122 0.635
Mn has 4 N at 2.05–2.15 Å; Sn has 1 to 3 N at 2.12–2.19 Å; H–N contacts of 1.03 Å.
By those neighbours, the Mn polyhedra share corners with one another and form chains; the Sn polyhedra share corners with one another and form isolated groups and chains. All the bonds between cations and anions together form isolated groups and sheets.

A calculation below may use another cell or other axes, or relax the structure again.

## Charges and bonding of MnSn4HN3 in polymorph S429

It is one ordered structure, in space group Cmc21.

Bader's analysis divides space at the surfaces across which the electron density has no gradient, so that each nucleus has a basin. The basins were found in the density of all electrons, rebuilt from the projector-augmented waves, with the weights of Yu and Trinkle in critic2. The smooth valence density was then added up in them, since a grid can't resolve the cusps at the nuclei.

The cell has 18 atoms, and these vectors in Å, which fix the axes x, y and z and all fractional coordinates: a₁ = (-3.3545, 0.0000, 0.0000); a₂ = (-1.6772, 9.0984, 0.0000); a₃ = (0.0000, 0.0000, -10.4087). The density is that of r²SCAN+rVV10 in VASP at 600 eV, on a 10×4×3 mesh of k-points, and is tabulated on a grid of 60×160×180 points. A Hubbard U − J of 2.4 eV on the d shell of Mn is added, as calculated in VASP for this composition, chosen within the range tried to match HSE06's moment, and the structure is kept as it was relaxed, without a U and with the relaxation's own spins. That relaxation ended with no gap. The spins are parallel, as in the relaxation, which need not be the lowest order.

```
       N       E                     dE             d eps       ncg     rms          rms(c)
DAV:   1     0.472184217809E+04    0.47218E+04   -0.38856E+04 25640   0.114E+04
DAV:   2     0.194244810297E+04   -0.27794E+04   -0.24874E+04 24580   0.263E+03
DAV:   3     0.411144889968E+03   -0.15313E+04   -0.14685E+04 29672   0.980E+02
DAV:   4    -0.124341809269E+03   -0.53549E+03   -0.50729E+03 34920   0.834E+02
DAV:   5    -0.286430732727E+03   -0.16209E+03   -0.15112E+03 35608   0.557E+02
DAV:   6    -0.334189892553E+03   -0.47759E+02   -0.45280E+02 36284   0.303E+02    0.471E+01
DAV:   7    -0.280345749074E+03    0.53844E+02   -0.11928E+02 32072   0.245E+02    0.212E+01
DAV:   8    -0.285155826873E+03   -0.48101E+01   -0.77402E+01 36288   0.107E+02    0.190E+01
DAV:   9    -0.285231288807E+03   -0.75462E-01   -0.19533E+01 35328   0.731E+01    0.872E+00
DAV:  10    -0.285944592043E+03   -0.71330E+00   -0.75857E+00 36280   0.347E+01    0.910E+00
DAV:  11    -0.286053490390E+03   -0.10890E+00   -0.12090E+00 35064   0.209E+01    0.815E+00
DAV:  12    -0.286048638066E+03    0.48523E-02   -0.40416E-01 36120   0.107E+01    0.387E+00
DAV:  13    -0.286070541691E+03   -0.21904E-01   -0.19096E-01 36288   0.590E+00    0.916E-01
DAV:  14    -0.286074587593E+03   -0.40459E-02   -0.42941E-02 33168   0.654E+00    0.389E-01
DAV:  15    -0.286076729132E+03   -0.21415E-02   -0.27430E-02 35880   0.370E+00    0.273E-01
DAV:  16    -0.286076927680E+03   -0.19855E-03   -0.62767E-03 35032   0.167E+00    0.210E-01
DAV:  17    -0.286076987561E+03   -0.59881E-04   -0.26209E-03 35008   0.880E-01    0.138E-01
DAV:  18    -0.286076955030E+03    0.32532E-04   -0.68753E-04 32760   0.300E-01    0.816E-02
DAV:  19    -0.286076942942E+03    0.12088E-04   -0.30565E-04 26496   0.364E-01    0.467E-02
DAV:  20    -0.286076907969E+03    0.34973E-04   -0.81912E-05 24824   0.248E-01    0.175E-02
DAV:  21    -0.286076896270E+03    0.11699E-04   -0.39146E-05 19848   0.107E-01    0.102E-02
DAV:  22    -0.286076896613E+03   -0.34319E-06   -0.14081E-05 16632   0.729E-02
   1 F= -.28607690E+03 E0= -.28607196E+03  d E =-.986813E-02  mag=     9.6934
```

This is critic2's table, with the atoms in order of atomic number. Volumes are in bohr³, each of 0.14818 Å³. The last column has the valence electrons in each basin, and the columns cp, ncp and mult, which label the sites, aren't used. Nor are Pop and Lap, the sums of the whole density and its Laplacian, which the cusps spoil.

```
* Integrated atomic properties
# Integrable properties 1 to 4
# Id   cp   ncp   Name  Z   mult     Volume            Pop             Lap          electrons
  1    1    1      H    1   --   2.90358401E+01  6.35201793E-01  1.32023419E-02  6.33691538E-01
  2    2    1      H    1   --   2.90358916E+01  6.35201226E-01  1.32781417E-02  6.33690598E-01
  3    3    2      N    7   --   1.01058242E+02  8.61193268E+00  7.52268622E-01  6.60672892E+00
  4    4    2      N    7   --   1.01059522E+02  8.61192119E+00  7.52905532E-01  6.60673840E+00
  5    5    3      N    7   --   1.01062299E+02  8.60048138E+00  2.30460702E-01  6.59373099E+00
  6    6    3      N    7   --   1.01061269E+02  8.60044919E+00  2.29290762E-01  6.59372736E+00
  7    7    4      N    7   --   1.03609230E+02  8.50949260E+00 -5.24425079E-01  6.50918090E+00
  8    8    4      N    7   --   1.03608790E+02  8.50948461E+00 -5.24466108E-01  6.50917724E+00
  9    9    5      Mn   25  --   7.49601500E+01  2.35730199E+01 -3.24519614E-01  1.36187766E+01
  10   10   5      Mn   25  --   7.49596635E+01  2.35745878E+01 -3.26152346E-01  1.36187757E+01
  11   11   6      Sn   50  --   1.68626822E+02  4.80621718E+01  2.25219349E-01  1.35475296E+01
  12   12   6      Sn   50  --   1.68628652E+02  4.80625542E+01  2.25159094E-01  1.35475456E+01
  13   13   7      Sn   50  --   1.76047674E+02  4.89057476E+01  9.30787170E-03  1.31523440E+01
  14   14   7      Sn   50  --   1.76048804E+02  4.89093728E+01  9.32021568E-03  1.31523533E+01
  15   15   8      Sn   50  --   1.38995223E+02  4.72612125E+01  9.21638155E-02  1.27798571E+01
  16   16   8      Sn   50  --   1.38995089E+02  4.72616104E+01  9.19576748E-02  1.27798641E+01
  17   17   9      Sn   50  --   1.78494032E+02  5.09815787E+01 -4.72851691E-01  1.35581417E+01
  18   18   9      Sn   50  --   1.78495339E+02  5.09689332E+01 -4.72119284E-01  1.35581469E+01
------------------------------------------------------------------------------------------------
  Sum                            2.14378253E+03  4.90274954E+02 -1.44729784E-11  1.74000001E+02
```

critic2 took 4.4 s, reading the grids included, with 16 threads (AMD EPYC).

The basins hold 174.000 of the cell's 174 valence electrons, and fill 317.68 of its 317.68 Å³. An atom's charge is the valence count that the calculation gives it, less the electrons N in its basin. Its radius is that of a sphere of the basin's volume.

The moments are sums of VASP's spin density in soft-edged spheres round the atoms, as large as can be without overlapping (radii Mn 0.93 Å). They miss the spin between the spheres, so they can lie below VASP's projected moments.

| Site | Atoms | Fractional position | Valence | N | Charge (e) | Volume (Å³) | Radius (Å) | Moment in a sphere (μB) |
| --- | --- | --- | --- | --- | --- | --- | --- | --- |
| Mn | 2 | 0.170 0.660 0.211 | 15 | 13.619 | +1.381 | 11.11 | 1.38 | +3.94, +3.94 |
| Sn1 | 2 | 0.494 0.012 0.676 | 14 | 13.547 | +0.453 | 24.99 | 1.81 | +0.01, +0.01 |
| Sn2 | 2 | 0.838 0.323 0.266 | 14 | 13.152 | +0.848 | 26.09 | 1.84 | +0.01, +0.01 |
| Sn3 | 2 | 0.716 0.567 0.470 | 14 | 12.780 | +1.220 | 20.60 | 1.70 | +0.01, +0.01 |
| Sn4 | 2 | 0.033 0.933 0.428 | 14 | 13.558 | +0.442 | 26.45 | 1.85 | 0.00, 0.00 |
| H | 2 | 0.374 0.253 0.537 | 1 | 0.634 | +0.366 | 4.30 | 1.01 | +0.01, +0.01 |
| N1 | 2 | 0.849 0.301 0.915 | 5 | 6.607 | -1.607 | 14.98 | 1.53 | +0.01, +0.01 |
| N2 | 2 | 0.718 0.565 0.673 | 5 | 6.594 | -1.594 | 14.98 | 1.53 | +0.01, +0.01 |
| N3 | 2 | 0.378 0.244 0.635 | 5 | 6.509 | -1.509 | 15.35 | 1.54 | -0.01, -0.01 |

For an error bar the charges were found again in r²SCAN+U with lighter settings: 500 eV, a 3×1×1 mesh, a grid of 48×128×144 points and no rVV10.

```
* Integrated atomic properties
# Integrable properties 1 to 4
# Id   cp   ncp   Name  Z   mult     Volume            Pop             Lap          electrons
  1    1    1      H    1   --   2.75945764E+01  6.01710729E-01  1.65992028E-02  6.00107598E-01
  2    2    1      H    1   --   2.75945037E+01  6.01709084E-01  1.70198004E-02  6.00105577E-01
  3    3    2      N    7   --   1.00619731E+02  8.57645188E+00  2.15777609E-01  6.59661160E+00
  4    4    2      N    7   --   1.00619722E+02  8.57646759E+00  2.16004808E-01  6.59661415E+00
  5    5    3      N    7   --   1.01190042E+02  8.59394168E+00  4.74082071E-01  6.59967632E+00
  6    6    3      N    7   --   1.01194852E+02  8.59394748E+00  4.73346653E-01  6.59971074E+00
  7    7    4      N    7   --   1.02827195E+02  8.44877697E+00 -4.81466811E-02  6.46826448E+00
  8    8    4      N    7   --   1.02827641E+02  8.44875925E+00 -4.84396384E-02  6.46827149E+00
  9    9    5      Mn   25  --   7.46923152E+01  2.24853041E+01 -4.40012301E-02  1.35855076E+01
  10   10   5      Mn   25  --   7.46931991E+01  2.24853732E+01 -4.49202343E-02  1.35855181E+01
  11   11   6      Sn   50  --   1.71111589E+02  4.74044653E+01 -1.59805109E-01  1.36355678E+01
  12   12   6      Sn   50  --   1.71107804E+02  4.74043907E+01 -1.61648426E-01  1.36355487E+01
  13   13   7      Sn   50  --   1.75222937E+02  4.69975896E+01  3.44308906E-01  1.31135675E+01
  14   14   7      Sn   50  --   1.75223169E+02  4.69972988E+01  3.41950958E-01  1.31135714E+01
  15   15   8      Sn   50  --   1.38477486E+02  4.64668728E+01 -7.06934135E-01  1.27688442E+01
  16   16   8      Sn   50  --   1.38478113E+02  4.64672583E+01 -7.07075249E-01  1.27688540E+01
  17   17   9      Sn   50  --   1.80153875E+02  4.73284477E+01 -8.90571516E-02  1.36318263E+01
  18   18   9      Sn   50  --   1.80153783E+02  4.73281961E+01 -8.90621537E-02  1.36318284E+01
------------------------------------------------------------------------------------------------
  Sum                            2.14378253E+03  4.73806961E+02 -2.61411726E-12  1.73999996E+02
```

critic2 took 1.8 s, reading the grids included, with 16 threads (Intel(R) Xeon(R) Processor).

The error bar is the size of the change in each element's mean. It covers the settings, but neither the functional nor the choice of how to divide space.

| Element | First run (e) | Lighter settings (e) | ± |
| --- | --- | --- | --- |
| Mn | +1.381 | +1.415 | 0.033 |
| Sn | +0.741 | +0.713 | 0.028 |
| H | +0.366 | +0.400 | 0.034 |
| N | -1.570 | -1.555 | 0.015 |

Hirshfeld's rule divides space otherwise. It shares the density at each point among the atoms in proportion to their free, neutral densities, and usually gives smaller charges. Here it was applied to the smooth valence density of the first run.

```
* Integrated atomic properties
# Integrable properties 1 to 4
# Id   cp   ncp   Name  Z   mult     Volume            Pop             Lap          electrons
  1    1    1      H    1   --   3.97652945E+01  9.56871715E-01  9.24858628E-01  9.51483903E-01
  2    2    1      H    1   --   3.97652945E+01  9.56870164E-01  9.24859267E-01  9.51481861E-01
  3    3    2      N    7   --   5.77205172E+01  7.37540526E+00 -1.86675989E+00  5.36453434E+00
  4    4    2      N    7   --   5.77205172E+01  7.37538820E+00 -1.86675412E+00  5.36453874E+00
  5    5    3      N    7   --   5.79955234E+01  7.37706701E+00 -1.85046602E+00  5.36570668E+00
  6    6    3      N    7   --   5.79955234E+01  7.37704097E+00 -1.85048946E+00  5.36570858E+00
  7    7    4      N    7   --   6.07522975E+01  7.33305064E+00 -2.24891215E+00  5.33838621E+00
  8    8    4      N    7   --   6.07522975E+01  7.33304763E+00 -2.24890563E+00  5.33838814E+00
  9    9    5      Mn   25  --   1.23148599E+02  2.47370763E+01  1.58035958E+00  1.47666931E+01
  10   10   5      Mn   25  --   1.23148599E+02  2.47386494E+01  1.58034061E+00  1.47666976E+01
  11   11   6      Sn   50  --   1.82472940E+02  4.83878039E+01  5.13013032E-01  1.38774303E+01
  12   12   6      Sn   50  --   1.82472940E+02  4.83881839E+01  5.13037300E-01  1.38774436E+01
  13   13   7      Sn   50  --   1.95003375E+02  4.95447825E+01  9.65430416E-01  1.37969112E+01
  14   14   7      Sn   50  --   1.95003375E+02  4.95484158E+01  9.65452132E-01  1.37969284E+01
  15   15   8      Sn   50  --   1.66518760E+02  4.81461011E+01  1.44752098E+00  1.36759508E+01
  16   16   8      Sn   50  --   1.66518760E+02  4.81465074E+01  1.44753866E+00  1.36759665E+01
  17   17   9      Sn   50  --   1.88513960E+02  5.12826777E+01  5.34943601E-01  1.38628816E+01
  18   18   9      Sn   50  --   1.88513960E+02  5.12700141E+01  5.34933075E-01  1.38628690E+01
------------------------------------------------------------------------------------------------
  Sum                            2.14378253E+03  4.90274954E+02  2.08822515E-10  1.74000001E+02
```

critic2 took 12.6 s, reading the grids included, with 16 threads (AMD EPYC).

| Element | Valence | Mean N | Hirshfeld charge (e) | Bader charge (e) |
| --- | --- | --- | --- | --- |
| Mn | 15 | 14.767 | +0.233 | +1.381 |
| Sn | 14 | 13.803 | +0.197 | +0.741 |
| H | 1 | 0.952 | +0.048 | +0.366 |
| N | 5 | 5.356 | -0.356 | -1.570 |

The nominal charges are oxidation states that were assumed with the composition, and not calculated, so they need not be this structure's. Against them the mean Bader charges are Mn +1.38 for +2 (69%), Sn +0.74 for +2 (37%), H +0.37 for -1 (the opposite sign) and N -1.57 for -3 (52%).

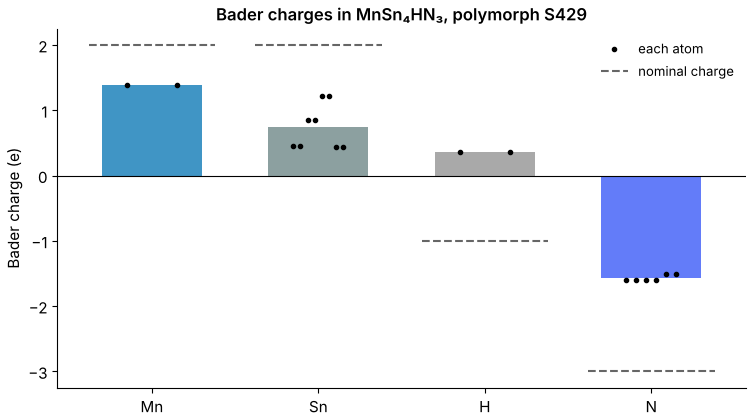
The Bader charge of each atom (dots) and each element's mean (bars), with the assumed nominal charges (dashed).

Neighbours are pairs with no third atom in the sphere that they span, and within 1.2 times either atom's nearest distance, with each distance scaled by the two covalent radii. A contact with under a fifth of the density of the densest one between the same elements is left out, as is one whose line dips twice. Along each pair's straight line the density of all electrons was interpolated, and its least value found. That lies close to the bond critical point of an unbent bond. It is low where closed shells touch, and higher where electrons are shared. Its place divides the distance into two radii.

| Pair | Distance (Å) | In the cell | Least density (e/Å³) | First radius (Å) | Second radius (Å) |
| --- | --- | --- | --- | --- | --- |
| H–N3 | 1.027 | 2 | 2.209 | 0.26 | 0.77 |
| Sn3–N2 | 2.119 | 2 | 0.664 | 1.08 | 1.04 |
| Sn3–N1 | 2.136 | 4 | 0.641 | 1.09 | 1.05 |
| Sn4–N1 | 2.138 | 2 | 0.633 | 1.09 | 1.05 |
| Sn1–N3 | 2.160 | 2 | 0.626 | 1.10 | 1.06 |
| Sn2–N2 | 2.189 | 4 | 0.582 | 1.09 | 1.09 |
| Mn–N3 | 2.048 | 4 | 0.594 | 1.00 | 1.04 |
| Mn–N2 | 2.080 | 2 | 0.550 | 1.02 | 1.06 |
| Mn–N1 | 2.154 | 2 | 0.472 | 1.03 | 1.12 |
| Sn2–Sn3 | 3.067 | 2 | 0.257 | 1.44 | 1.63 |
| Sn1–Sn4 | 3.155 | 4 | 0.208 | 1.58 | 1.58 |
| Sn1–Sn4 | 3.159 | 4 | 0.205 | 1.58 | 1.58 |
| Sn1–Sn1 | 3.354 | 2 | 0.147 | 1.68 | 1.68 |
| Sn4–Sn4 | 3.354 | 2 | 0.154 | 1.68 | 1.68 |

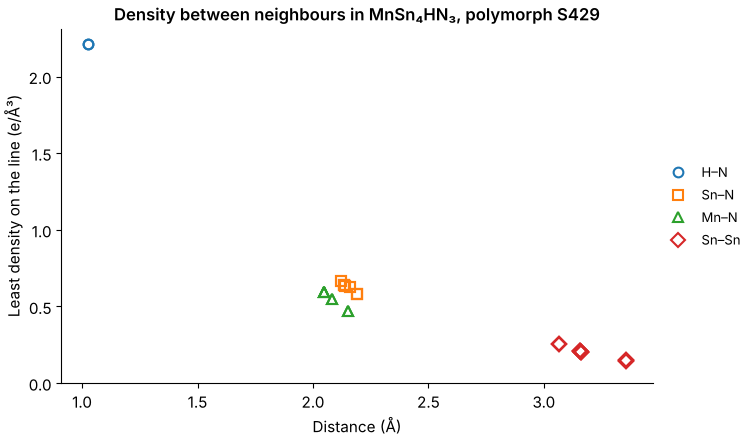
The least electron density on the straight line between each pair of neighbours, against their distance.

This is the density in e/Å³ along the densest contact of each pair of elements, against the share of the way from the first atom to the second.

| Share | H–N, 1.03 Å | Sn–N, 2.12 Å | Mn–N, 2.05 Å | Sn–Sn, 3.07 Å |
| --- | --- | --- | --- | --- |
| 0.15 | 2.34 | 30.9 | 21.2 | 16.1 |
| 0.20 | 2.24 | 19.9 | 13.3 | 5.51 |
| 0.25 | 2.21 | 10.2 | 6.89 | 1.82 |
| 0.30 | 2.23 | 4.63 | 3.31 | 0.744 |
| 0.35 | 2.3 | 2.15 | 1.63 | 0.413 |
| 0.40 | 2.41 | 1.15 | 0.911 | 0.298 |
| 0.45 | 2.55 | 0.768 | 0.643 | 0.26 |
| 0.50 | 2.74 | 0.665 | 0.597 | 0.261 |
| 0.55 | 2.96 | 0.702 | 0.682 | 0.29 |
| 0.60 | 3.21 | 0.842 | 0.881 | 0.355 |
| 0.65 | 3.51 | 1.11 | 1.21 | 0.488 |
| 0.70 | 4 | 1.51 | 1.7 | 0.817 |
| 0.75 | 5.38 | 2.08 | 2.37 | 1.85 |
| 0.80 | 10.3 | 2.8 | 3.2 | 5.46 |
| 0.85 | 28.8 | 3.74 | 4.32 | 16.1 |

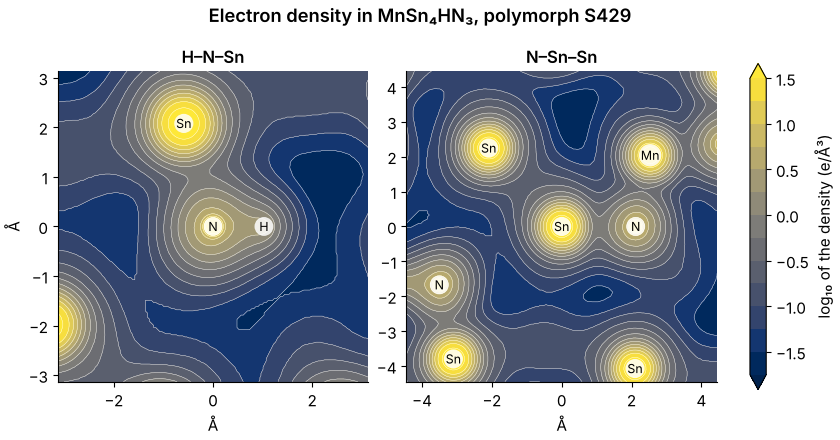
The density of all electrons in planes through H–N–Sn and N–Sn–Sn, with contours a quarter of a decade apart. Atoms within 0.35 Å of a plane are labelled.

The electron localisation function, ELF, is near 1 where electrons pair, 0.5 in a uniform gas, and near 0 between closed shells. It was found from the smooth valence orbitals, as the mean of the two spins', on a grid of 20×56×64 points, so it is only qualitative near a nucleus, and means nothing inside the cores. These are its values along the same lines.

| Share | H–N | Sn–N | Mn–N | Sn–Sn |
| --- | --- | --- | --- | --- |
| 0.25 | 0.98 | 0.05 | 0.69 | 0.24 |
| 0.30 | 0.97 | 0.12 | 0.57 | 0.31 |
| 0.35 | 0.95 | 0.21 | 0.35 | 0.31 |
| 0.40 | 0.93 | 0.27 | 0.17 | 0.38 |
| 0.45 | 0.91 | 0.30 | 0.15 | 0.56 |
| 0.50 | 0.87 | 0.37 | 0.30 | 0.68 |
| 0.55 | 0.81 | 0.51 | 0.55 | 0.70 |
| 0.60 | 0.72 | 0.69 | 0.76 | 0.60 |
| 0.65 | 0.59 | 0.80 | 0.86 | 0.48 |
| 0.70 | 0.46 | 0.83 | 0.88 | 0.42 |
| 0.75 | 0.32 | 0.80 | 0.86 | 0.31 |

| Pair | Mean ELF where the density is least |
| --- | --- |
| H–N | 0.98 |
| Sn–N | 0.37 |
| Mn–N | 0.25 |
| Sn–Sn | 0.47 |

Its maxima above 0.6 that lie over 0.45 Å from every nucleus mark bonding pairs, lone pairs, or the closed outer shell of an anion or a cation. One this close to a heavy atom can lie inside its core. In a void with almost no density the function is unreliable. Those over 0.5 Å beyond the nearest atom's covalent radius aren't listed. This is the highest beside each site.

| Nearest site | ELF | Fractional position | Distance (Å) | Next nearest | Its distance (Å) |
| --- | --- | --- | --- | --- | --- |
| N3 | 0.88 | 0.200 0.268 0.656 | 0.64 | H | 1.37 |
| N2 | 0.88 | 0.250 0.500 0.188 | 0.61 | Mn | 1.48 |
| N1 | 0.87 | 0.150 0.679 0.359 | 0.61 | Mn | 1.56 |
| Sn3 | 0.72 | 0.800 0.429 0.406 | 1.43 | Sn2 | 1.74 |
| Mn | 0.72 | 0.950 0.357 0.719 | 0.47 | N3 | 1.84 |
| Sn2 | 0.71 | 0.000 0.786 0.859 | 1.43 | H | 2.29 |

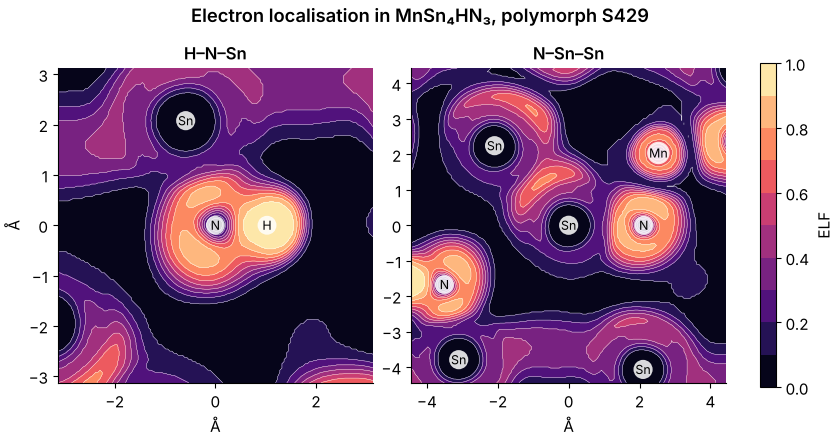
The electron localisation function of the valence electrons in planes through H–N–Sn and N–Sn–Sn. Atoms within 0.35 Å of a plane are labelled, and values inside their cores mean nothing. Any specks or ragged edges where the density is low are numerical noise.

VASP averages an electron's electrostatic energy in the smooth density over a small sphere round each nucleus. Between atoms of one element, a lower energy tends to bind the core electrons more tightly. It isn't a core level, which also feels exchange and correlation, and the true shape of the atom's own shells inside its sphere. So calculated core levels can split by more or less. These are VASP's values in eV, with the atoms in order of atomic number.

```
 average (electrostatic) potential at core
       1 -33.6044       2 -33.6043       3-121.1188       4-121.1186       5-120.9619
       6-120.9622       7-120.8790       8-120.8787       9 -93.3232      10 -93.3233
      11 -81.0060      12 -81.0057      13 -80.7763      14 -80.7760      15 -80.9601
      16 -80.9599      17 -81.0719      18 -81.0721
```

| Site | Energy at the core (eV) | Below the element's mean (eV) | Madelung potential of the Bader charges (V) | Of the nominal charges (V) |
| --- | --- | --- | --- | --- |
| Mn | -93.323 | 0.00 | -18.24 | -38.33 |
| Sn1 | -81.006 | +0.05 | -2.67 | -6.21 |
| Sn2 | -80.776 | -0.18 | -8.15 | -19.89 |
| Sn3 | -80.960 | +0.01 | -15.25 | -32.01 |
| Sn4 | -81.072 | +0.12 | -3.77 | -6.94 |
| H | -33.604 | 0.00 | -11.28 | -15.80 |
| N1 | -121.119 | +0.13 | +13.48 | +25.05 |
| N2 | -120.962 | -0.02 | +14.18 | +21.36 |
| N3 | -120.879 | -0.11 | +16.53 | +15.00 |

The Madelung potentials are Ewald sums over point charges at the other nuclei. A higher one binds electrons more tightly, but it leaves out the atom's own charge and the shapes of its neighbours, so it need not follow small shifts. Their energy, E = ½ Σ qV, is -7.05 eV per atom with the Bader charges and -20.84 with the nominal ones.

## Thermal expansion and heat capacity of polymorph S429

The phonons here are calculated in the learned interatomic potential that was used for the structure search.

A harmonic crystal doesn't expand. A real one does because its frequencies change with strain, so that straining it can lower the phonons' free energy at the cost of some elastic energy. Two routes are taken. The first expands to first order about the static structure, which gives every direction. The second finds the least of the free energy over several volumes, which also gives the bulk modulus against temperature, but it keeps the static shape of the cell at each volume. Neither includes the change of frequency that the phonons' own amplitudes bring.

### Polymorph S429

The structure (Cmc2_1, 18 atoms) was taken from DFT and relaxed again in the learned potential, since phonons need a structure at rest in the forces that are used. Its volume went from 17.649 to 17.503 Å³ per atom, a change of −0.8%, and the furthest that an atom moved within the cell was 0.068 Å. The conventional cell is then a = 3.387, b = 18.192 and c = 10.227 Å, with α = 90.0°, β = 90.0° and γ = 90.0°.

The force constants come from moving each of the 18 atoms of the primitive cell by ±0.02 Å along three axes, in a supercell of 2538 atoms whose shortest repeat is 36.5 Å. On a mesh of 20×8×6 wave vectors, which avoids Γ, the frequencies reach 101.42 THz and average 12.08 THz. The lowest is 0.22 THz, so none is imaginary.

The mesh's modes are spread as follows, per atom of the crystal. Each mode is divided among the elements by their shares of its kinetic energy.

| Frequency (THz) | All | H | N | Mn | Sn |
| --- | --- | --- | --- | --- | --- |
| 0.00 to 3.38 | 0.9412 | 0.0022 | 0.0480 | 0.0900 | 0.8011 |
| 3.38 to 6.76 | 0.7255 | 0.0032 | 0.0447 | 0.1847 | 0.4928 |
| 10.14 to 13.52 | 0.3667 | 0.0062 | 0.3091 | 0.0398 | 0.0115 |
| 13.52 to 16.91 | 0.5226 | 0.0151 | 0.4674 | 0.0182 | 0.0219 |
| 16.91 to 20.29 | 0.1774 | 0.0606 | 0.1108 | 0.0003 | 0.0058 |
| 20.29 to 23.67 | 0.0444 | 0.0385 | 0.0056 | 0.0003 | 0.0000 |
| 23.67 to 27.05 | 0.1111 | 0.1036 | 0.0072 | 0.0001 | 0.0002 |
| 98.05 to 101.43 | 0.1111 | 0.1038 | 0.0073 | 0.0000 | 0.0000 |

#### Heat capacity and entropy

With x = hν/kT, a mode adds k·x²eˣ/(eˣ − 1)² to the heat capacity, k[x/(eˣ − 1) − ln(1 − e⁻ˣ)] to the entropy, and hν/2 + kT ln(1 − e⁻ˣ) to the free energy. These are averaged over the mesh, and given per atom. The mean square frequency is 497.52 THz², which corresponds to a Debye temperature of (h/k)·√(5⟨ν²⟩/3) = 1382 K.

| T (K) | Free energy (meV) | Energy (meV) | Entropy (k) | Cv (k) | Cv (J/(g K)) |
| --- | --- | --- | --- | --- | --- |
| 0 | 74.92 | 74.92 | 0.0000 | 0.0000 | 0.0000 |
| 30 | 74.79 | 75.26 | 0.1815 | 0.4046 | 0.0529 |
| 40 | 74.57 | 75.71 | 0.3287 | 0.6253 | 0.0817 |
| 50 | 74.22 | 76.33 | 0.4893 | 0.8154 | 0.1065 |
| 75 | 72.73 | 78.48 | 0.8900 | 1.1568 | 0.1511 |
| 100 | 70.41 | 81.24 | 1.2560 | 1.3878 | 0.1813 |
| 125 | 67.34 | 84.43 | 1.5863 | 1.5751 | 0.2058 |
| 150 | 63.60 | 88.01 | 1.8883 | 1.7394 | 0.2272 |
| 200 | 54.27 | 96.11 | 2.4277 | 2.0109 | 0.2627 |
| 250 | 42.77 | 105.23 | 2.8993 | 2.2132 | 0.2891 |
| 300 | 29.37 | 115.11 | 3.3166 | 2.3609 | 0.3084 |
| 350 | 14.26 | 125.52 | 3.6890 | 2.4690 | 0.3225 |
| 400 | −2.37 | 136.34 | 4.0242 | 2.5491 | 0.3330 |
| 450 | −20.37 | 147.46 | 4.3281 | 2.6096 | 0.3409 |
| 500 | −39.63 | 158.81 | 4.6056 | 2.6562 | 0.3470 |
| 600 | −81.49 | 182.00 | 5.0961 | 2.7224 | 0.3556 |
| 700 | −127.27 | 205.67 | 5.5193 | 2.7669 | 0.3615 |
| 800 | −176.46 | 229.66 | 5.8910 | 2.7993 | 0.3657 |
| 900 | −228.68 | 253.89 | 6.2222 | 2.8244 | 0.3690 |
| 1000 | −283.61 | 278.32 | 6.5209 | 2.8448 | 0.3716 |

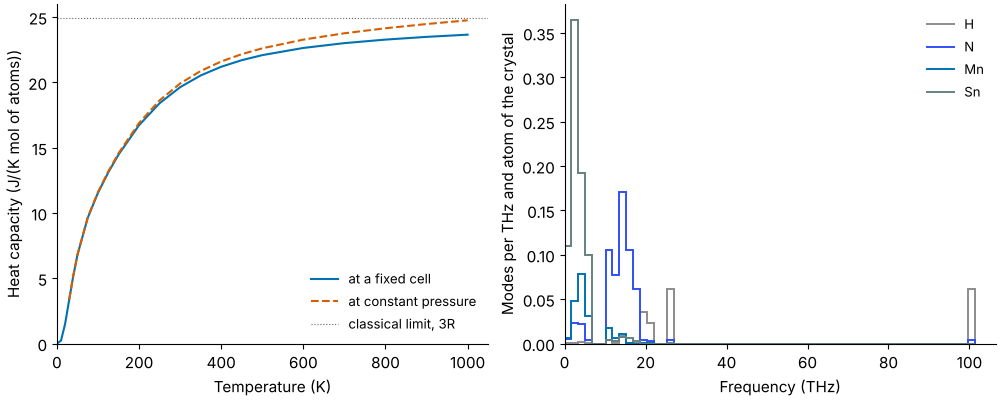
The lattice's heat capacity in S429 (left), and the density of the phonons from which it comes, divided among the elements by their shares of each mode's kinetic energy (right).

#### Stiffness

The cell was strained by ±0.6% in each of the six Voigt directions, with shears as engineering strains, and its atoms were relaxed each time. x, y and z are the Cartesian axes in which the conventional cell's unit vectors are a = (−1.000, 0.000, 0.000), b = (0.000, 1.000, 0.000), c = (0.000, 0.000, −1.000). Stresses are in GPa, and positive in tension.

| Strain | xx | yy | zz | yz | xz | xy | Energy (meV/atom) | Largest shift (Å) |
| --- | --- | --- | --- | --- | --- | --- | --- | --- |
| +xx | 0.710 | 0.142 | 0.255 | 0.000 | 0.000 | 0.000 | 0.235 | 0.009 |
| −xx | −0.736 | −0.129 | −0.259 | 0.000 | 0.000 | 0.000 | 0.239 | 0.010 |
| +yy | 0.093 | 0.303 | 0.136 | 0.000 | 0.000 | 0.000 | 0.095 | 0.026 |
| −yy | −0.136 | −0.499 | −0.185 | 0.000 | 0.000 | 0.000 | 0.162 | 0.013 |
| +zz | 0.251 | 0.186 | 0.491 | 0.000 | 0.000 | 0.000 | 0.163 | 0.019 |
| −zz | −0.263 | −0.181 | −0.508 | 0.000 | 0.000 | 0.000 | 0.165 | 0.018 |
| +yz | 0.002 | 0.014 | 0.002 | 0.140 | 0.000 | 0.000 | 0.046 | 0.009 |
| −yz | 0.002 | 0.014 | 0.002 | −0.140 | 0.000 | 0.000 | 0.046 | 0.009 |
| +xz | 0.000 | −0.001 | −0.003 | 0.000 | 0.158 | 0.000 | 0.052 | 0.015 |
| −xz | 0.000 | −0.002 | −0.003 | 0.000 | −0.158 | 0.000 | 0.052 | 0.015 |
| +xy | 0.001 | −0.001 | −0.002 | 0.000 | 0.000 | 0.097 | 0.032 | 0.010 |
| −xy | 0.001 | −0.001 | −0.001 | 0.000 | 0.000 | −0.097 | 0.032 | 0.010 |

Each column of the stiffness is the difference between two such stresses over 0.012. So C₁₁ = (0.710 − (−0.736))/0.012 = 120.5 GPa. Making the matrix symmetric and giving it the relaxed structure's symmetry changes no entry by more than 2.0 GPa.

| C (GPa) | xx | yy | zz | yz | xz | xy |
| --- | --- | --- | --- | --- | --- | --- |
| xx | 120.5 | 20.8 | 42.9 | 0.0 | 0.0 | 0.0 |
| yy | 20.8 | 66.8 | 28.7 | 0.0 | 0.0 | 0.0 |
| zz | 42.9 | 28.7 | 83.2 | 0.0 | 0.0 | 0.0 |
| yz | 0.0 | 0.0 | 0.0 | 23.3 | 0.0 | 0.0 |
| xz | 0.0 | 0.0 | 0.0 | 0.0 | 26.3 | 0.0 |
| xy | 0.0 | 0.0 | 0.0 | 0.0 | 0.0 | 16.2 |

Its least eigenvalue is 16.2 GPa, so it resists every strain. Its inverse is the compliance S, and one over the sum of S's upper left nine entries is the static bulk modulus under even pressure, 46.9 GPa.

#### Grüneisen parameters

The force constants were calculated again in each of the twelve strained cells. A mode with eigenvector e and angular frequency ω then has γᵢ = −⟨e|∂D/∂εᵢ|e⟩/(2ω²) = −∂ln ω/∂εᵢ, where D is the dynamical matrix, and its volume parameter is the mean of γ along x, y and z. The optical modes at Γ are these. Each tensor is given the relaxed structure's symmetry, since a supercell can have less. Modes within 0.005 THz share their mean. No separate long-range electric term is added to the phonons, so the splitting of longitudinal from transverse optical modes is missing at Γ and rough near it.

| Mode | THz | Mostly | γ xx | γ yy | γ zz | γ volume |
| --- | --- | --- | --- | --- | --- | --- |
| 4 | 1.10 | Sn 92% | 6.78 | 6.02 | 8.26 | 7.02 |
| 5 | 1.57 | Sn 88% | 0.19 | 1.16 | 0.99 | 0.78 |
| 6 | 1.65 | Sn 96% | −1.24 | 0.83 | 0.25 | −0.05 |
| 7 | 1.66 | Sn 82% | −0.46 | 0.55 | 3.32 | 1.14 |
| 8 | 1.73 | Sn 89% | −0.69 | 0.60 | 2.58 | 0.83 |
| 9 | 1.92 | Sn 92% | 2.25 | 1.94 | 2.64 | 2.28 |
| 10 | 2.01 | Sn 97% | −0.74 | 0.58 | 1.80 | 0.55 |
| 11 | 2.07 | Sn 85% | 1.66 | 0.00 | 2.20 | 1.28 |
| 12 | 2.15 | Sn 93% | −0.04 | 0.94 | 4.08 | 1.66 |
| 13 | 2.43 | Sn 86% | 0.62 | 0.36 | 3.08 | 1.35 |
| 14 | 2.60 | Sn 74% | −0.92 | −0.08 | 0.82 | −0.06 |
| 15 | 2.77 | Sn 73% | −0.95 | 0.05 | 0.39 | −0.17 |
| 16 | 2.79 | Sn 52% | 0.21 | −0.06 | 0.19 | 0.12 |
| 17 | 2.84 | Sn 75% | 1.77 | 0.74 | 3.09 | 1.86 |
| 18 | 3.06 | Mn 47% | −0.92 | −0.43 | 0.19 | −0.39 |
| 19 | 3.07 | Sn 85% | 1.52 | 0.57 | 2.32 | 1.47 |
| 20 | 3.13 | Mn 44% | −0.84 | −0.28 | 0.37 | −0.25 |
| 21 | 3.33 | Sn 84% | 3.81 | 2.31 | 3.54 | 3.22 |
| 22 | 3.39 | Sn 96% | 3.88 | 1.64 | 5.08 | 3.54 |
| 23 | 3.84 | Sn 72% | 0.74 | 0.37 | 0.94 | 0.69 |
| 24 | 4.41 | Sn 97% | 1.75 | 0.57 | 3.40 | 1.91 |
| 25 | 4.84 | Mn 57% | 0.42 | 0.08 | 1.05 | 0.51 |
| 26 | 5.03 | Mn 44% | 1.28 | 0.20 | 1.47 | 0.99 |
| 27 | 5.53 | Sn 86% | 1.19 | 0.28 | 0.97 | 0.81 |
| 28 | 5.70 | Sn 100% | 0.71 | −0.04 | 1.15 | 0.61 |
| 29 | 6.25 | Sn 59% | 0.58 | −0.04 | 0.67 | 0.40 |
| 30 | 6.60 | Sn 51% | 0.49 | 0.39 | 0.45 | 0.44 |
| 31 | 11.00 | N 72% | 1.08 | 0.73 | 0.32 | 0.71 |
| 32 | 11.36 | N 74% | 1.24 | 0.42 | 0.12 | 0.59 |
| 33 | 11.66 | N 90% | 0.95 | 0.79 | 0.61 | 0.78 |
| 34 | 11.82 | N 89% | 0.73 | 0.93 | 0.77 | 0.81 |
| 35 | 12.71 | N 93% | 1.31 | 0.74 | 0.41 | 0.82 |
| 36 | 12.71 | N 92% | 1.31 | 0.74 | 0.41 | 0.82 |
| 37 | 13.29 | N 88% | 0.51 | 0.08 | 0.53 | 0.37 |
| 38 | 13.39 | N 89% | 0.52 | 0.17 | 0.53 | 0.41 |
| 39 | 13.63 | N 76% | 0.32 | 0.91 | 0.61 | 0.61 |
| 40 | 13.63 | N 76% | 0.32 | 0.91 | 0.61 | 0.61 |
| 41 | 14.59 | N 92% | 1.21 | 0.58 | 0.84 | 0.88 |
| 42 | 14.59 | N 92% | 1.19 | 0.58 | 0.81 | 0.86 |
| 43 | 14.97 | N 88% | 0.24 | 0.08 | 0.02 | 0.12 |
| 44 | 15.02 | N 89% | 0.18 | 0.12 | 0.04 | 0.11 |
| 45 | 16.90 | N 94% | 0.60 | 0.43 | 1.13 | 0.72 |
| 46 | 17.08 | N 94% | 1.08 | 0.22 | 0.78 | 0.69 |
| 47 | 17.47 | N 94% | 1.00 | −0.09 | 0.65 | 0.52 |
| 48 | 18.16 | N 95% | 0.72 | 0.02 | 1.08 | 0.61 |
| 49 | 18.95 | H 93% | −1.59 | 0.01 | −0.14 | −0.57 |
| 50 | 18.96 | H 93% | −1.52 | 0.02 | −0.10 | −0.54 |
| 51 | 26.20 | H 93% | 0.30 | −0.35 | 0.17 | 0.04 |
| 52 | 26.23 | H 93% | 0.33 | −0.41 | 0.09 | 0.00 |
| 53 | 101.41 | H 93% | 0.05 | 0.05 | −0.03 | 0.02 |
| 54 | 101.42 | H 93% | 0.05 | 0.05 | −0.04 | 0.02 |

Over the whole mesh, with the branches numbered by frequency at each wave vector:

| Branch | Range (THz) | Mean γ | Its standard deviation | Heat capacity at 300 K (k) | Mostly |
| --- | --- | --- | --- | --- | --- |
| 1 | 0.22 to 1.44 | 2.80 | 1.45 | 0.998 | Sn 94% |
| 2 | 0.27 to 1.73 | 3.17 | 1.86 | 0.996 | Sn 93% |
| 3 | 0.46 to 1.97 | 2.68 | 2.17 | 0.995 | Sn 91% |
| 4 | 1.08 to 2.07 | 1.99 | 1.69 | 0.994 | Sn 91% |
| 5 | 1.27 to 2.16 | 1.89 | 1.45 | 0.993 | Sn 88% |
| 6 | 1.46 to 2.30 | 1.44 | 1.46 | 0.992 | Sn 87% |
| 7 | 1.62 to 2.49 | 1.30 | 0.79 | 0.991 | Sn 89% |
| 8 | 1.66 to 2.64 | 1.34 | 0.44 | 0.990 | Sn 90% |
| 9 | 1.78 to 2.69 | 1.45 | 0.56 | 0.988 | Sn 92% |
| 10 | 1.88 to 2.85 | 1.54 | 0.46 | 0.987 | Sn 91% |
| 11 | 2.03 to 3.06 | 1.57 | 0.61 | 0.985 | Sn 85% |
| 12 | 2.09 to 3.16 | 1.48 | 0.66 | 0.984 | Sn 87% |
| 13 | 2.25 to 3.34 | 1.44 | 0.54 | 0.983 | Sn 80% |
| 14 | 2.37 to 3.36 | 1.19 | 0.48 | 0.981 | Sn 79% |
| 15 | 2.51 to 3.56 | 1.12 | 0.55 | 0.979 | Sn 72% |
| 16 | 2.70 to 3.61 | 1.25 | 0.67 | 0.978 | Sn 79% |
| 17 | 2.86 to 3.70 | 1.10 | 0.51 | 0.976 | Sn 77% |
| 18 | 3.07 to 3.91 | 0.99 | 0.53 | 0.974 | Sn 73% |
| 19 | 3.09 to 3.96 | 1.06 | 0.54 | 0.972 | Sn 74% |
| 20 | 3.16 to 4.05 | 0.98 | 0.43 | 0.971 | Sn 70% |
| 21 | 3.21 to 4.14 | 1.19 | 0.55 | 0.969 | Sn 74% |
| 22 | 3.34 to 4.24 | 0.91 | 0.58 | 0.968 | Sn 63% |
| 23 | 3.62 to 4.81 | 0.67 | 0.47 | 0.960 | Sn 62% |
| 24 | 4.02 to 4.88 | 0.84 | 0.69 | 0.958 | Sn 66% |
| 25 | 4.75 to 5.06 | 0.33 | 0.26 | 0.950 | Mn 45% |
| 26 | 4.81 to 5.11 | 0.34 | 0.35 | 0.949 | Mn 47% |
| 27 | 5.50 to 6.02 | 0.70 | 0.12 | 0.933 | Sn 86% |
| 28 | 5.59 to 6.02 | 0.68 | 0.08 | 0.932 | Sn 87% |
| 29 | 5.98 to 6.42 | 0.60 | 0.09 | 0.922 | Sn 66% |
| 30 | 6.20 to 6.63 | 0.59 | 0.08 | 0.918 | Sn 61% |
| 31 | 10.93 to 11.24 | 0.66 | 0.05 | 0.777 | N 70% |
| 32 | 10.94 to 11.35 | 0.62 | 0.02 | 0.775 | N 71% |
| 33 | 11.37 to 11.68 | 0.91 | 0.06 | 0.761 | N 90% |
| 34 | 11.47 to 11.81 | 0.88 | 0.08 | 0.757 | N 91% |
| 35 | 12.74 to 13.24 | 0.52 | 0.15 | 0.703 | N 90% |
| 36 | 12.74 to 13.31 | 0.55 | 0.14 | 0.701 | N 91% |
| 37 | 13.27 to 14.41 | 0.60 | 0.12 | 0.672 | N 88% |
| 38 | 13.34 to 14.43 | 0.60 | 0.13 | 0.671 | N 89% |
| 39 | 13.63 to 14.52 | 0.57 | 0.08 | 0.665 | N 82% |
| 40 | 13.64 to 14.54 | 0.58 | 0.08 | 0.664 | N 82% |
| 41 | 14.60 to 15.18 | 0.49 | 0.20 | 0.632 | N 90% |
| 42 | 14.61 to 15.19 | 0.49 | 0.20 | 0.631 | N 89% |
| 43 | 14.97 to 15.75 | 0.69 | 0.32 | 0.617 | N 92% |
| 44 | 15.00 to 15.77 | 0.71 | 0.30 | 0.615 | N 92% |
| 45 | 16.70 to 17.03 | 0.73 | 0.03 | 0.566 | N 94% |
| 46 | 16.70 to 17.08 | 0.70 | 0.02 | 0.563 | N 94% |
| 47 | 16.78 to 18.01 | 0.66 | 0.08 | 0.552 | N 94% |
| 48 | 16.81 to 18.28 | 0.66 | 0.07 | 0.546 | N 94% |
| 49 | 18.96 to 20.75 | −0.46 | 0.06 | 0.456 | H 88% |
| 50 | 18.98 to 20.77 | −0.46 | 0.05 | 0.456 | H 88% |
| 51 | 26.00 to 26.23 | 0.04 | 0.02 | 0.276 | H 93% |
| 52 | 26.03 to 26.29 | 0.06 | 0.02 | 0.276 | H 93% |
| 53 | 101.41 to 101.42 | 0.02 | 0.00 | 0.000 | H 93% |
| 54 | 101.41 to 101.42 | 0.02 | 0.00 | 0.000 | H 93% |

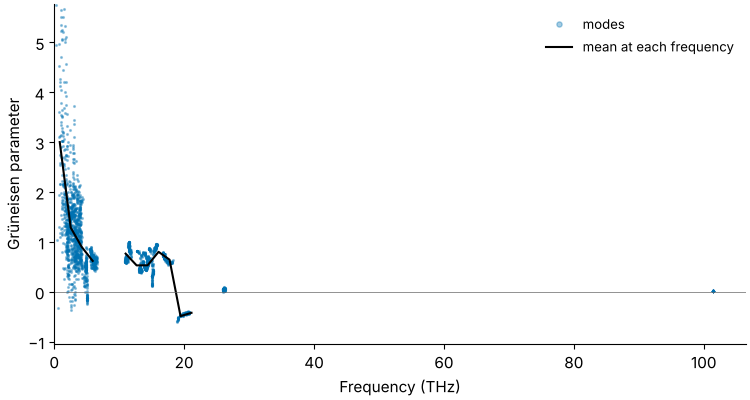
The volume Grüneisen parameters of 2,500 modes of S429 picked at random from the mesh, of which 16 lie outside the plot. A positive one softens as the crystal swells. Modes with a negative one hold 3.9% of the heat capacity at 300 K.

#### Expansion to first order

Warming at a fixed cell builds up a thermal pressure, positive in compression, whose slope with temperature is Σ c·γᵢ/V over the modes, where c is a mode's heat capacity. Letting the cell yield turns that into α = S·Σ c·γ/V. At 300 K, Cv = 2.3609 k per atom and V = 17.503 Å³ per atom, so Cv/V = 1.8623 MPa/K.

| Direction | γ, weighted by heat capacity | Thermal pressure's slope (MPa/K) | α (10⁻⁶/K) |
| --- | --- | --- | --- |
| xx | 1.184 | 2.204 | 8.58 |
| yy | 0.612 | 1.139 | 3.37 |
| zz | 1.396 | 2.600 | 25.66 |
| yz | 0.000 | 0.000 | 0.00 |
| xz | 0.000 | 0.000 | 0.00 |
| xy | 0.000 | 0.000 | 0.00 |

The first three add up to a volume coefficient of 37.6×10⁻⁶/K, and the shears are engineering strains. The tensor's principal values are 3.4, 8.6, 25.7×10⁻⁶/K. Zero-point motion alone swells the static cell by 0.51% in volume. The heat capacity at constant pressure adds T·V·α·C·α, which is 0.0340 k per atom at 300 K.

| T (K) | γ = αBV/Cv | α along a (10⁻⁶/K) | along b | along c | α volume | Volume over the static one (%) | Cp (J/(K mol of atoms)) |
| --- | --- | --- | --- | --- | --- | --- | --- |
| 30 | 1.785 | 2.35 | 2.63 | 7.17 | 12.15 | 0.521 | 3.367 |
| 40 | 1.574 | 3.13 | 2.75 | 10.68 | 16.55 | 0.535 | 5.206 |
| 50 | 1.451 | 3.74 | 2.60 | 13.56 | 19.90 | 0.553 | 6.793 |
| 75 | 1.291 | 4.77 | 2.15 | 18.21 | 25.13 | 0.610 | 9.650 |
| 100 | 1.207 | 5.48 | 2.03 | 20.67 | 28.18 | 0.677 | 11.594 |
| 125 | 1.147 | 6.09 | 2.17 | 22.12 | 30.38 | 0.751 | 13.176 |
| 150 | 1.098 | 6.64 | 2.40 | 23.09 | 32.13 | 0.829 | 14.568 |
| 200 | 1.027 | 7.53 | 2.86 | 24.34 | 34.73 | 0.996 | 16.882 |
| 250 | 0.979 | 8.15 | 3.18 | 25.13 | 36.46 | 1.175 | 18.624 |
| 300 | 0.947 | 8.58 | 3.37 | 25.66 | 37.61 | 1.360 | 19.913 |
| 350 | 0.925 | 8.87 | 3.49 | 26.04 | 38.40 | 1.550 | 20.872 |
| 400 | 0.909 | 9.08 | 3.56 | 26.31 | 38.95 | 1.744 | 21.598 |
| 450 | 0.897 | 9.24 | 3.60 | 26.51 | 39.35 | 1.939 | 22.160 |
| 500 | 0.888 | 9.35 | 3.63 | 26.67 | 39.65 | 2.137 | 22.607 |
| 600 | 0.875 | 9.51 | 3.67 | 26.88 | 40.06 | 2.536 | 23.273 |
| 700 | 0.866 | 9.61 | 3.68 | 27.01 | 40.31 | 2.938 | 23.759 |
| 800 | 0.860 | 9.68 | 3.70 | 27.10 | 40.48 | 3.342 | 24.144 |
| 900 | 0.855 | 9.73 | 3.71 | 27.16 | 40.60 | 3.747 | 24.467 |
| 1000 | 0.850 | 9.77 | 3.71 | 27.20 | 40.68 | 4.153 | 24.750 |

Under 30 K the mesh is too coarse for the few modes that count.

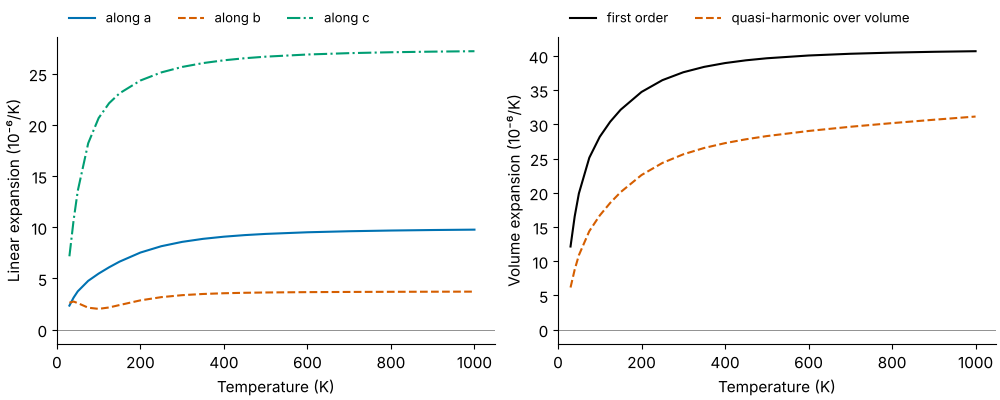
The coefficients of thermal expansion of S429, along the conventional cell's axes to first order (left) and of its volume (right). The quasi-harmonic curve ends where its least free energy leaves the volumes in the fit, or at 1,000 K.

#### The quasi-harmonic approximation over volume

At each of these volumes the cell's shape and the atoms were relaxed in the static potential, and the phonons were calculated again. Energies are in meV per atom, the static one being measured from the static minimum.

| Change (%) | Volume (Å³/atom) | Static energy | Static pressure (GPa) | Lowest mode (THz) | Mean (THz) | Phonons' free energy at 0 K | 300 K | 600 K | 900 K | In the fit |
| --- | --- | --- | --- | --- | --- | --- | --- | --- | --- | --- |
| −3.5 | 16.890 | 3.56 | 1.898 | 0.23 | 12.207 | 75.73 | 30.90 | −78.75 | −224.69 | yes |
| −2.0 | 17.153 | 1.15 | 1.059 | 0.23 | 12.151 | 75.38 | 30.22 | −79.97 | −226.47 | yes |
| −1.0 | 17.328 | 0.28 | 0.524 | 0.23 | 12.117 | 75.17 | 29.89 | −80.53 | −227.28 | yes |
| 0.0 | 17.503 | 0.00 | 0.000 | 0.22 | 12.078 | 74.92 | 29.37 | −81.48 | −228.68 | yes |
| 1.0 | 17.678 | 0.21 | −0.388 | 0.22 | 12.042 | 74.70 | 28.77 | −82.59 | −230.31 | yes |
| 2.0 | 17.853 | 0.86 | −0.798 | 0.22 | 12.006 | 74.48 | 28.27 | −83.52 | −231.67 | yes |
| 3.5 | 18.115 | 2.62 | −1.344 | 0.21 | 11.956 | 74.17 | 27.54 | −84.84 | −233.62 | yes |
| 5.0 | 18.378 | 5.22 | −1.820 | 0.21 | 11.910 | 73.88 | 26.87 | −86.08 | −235.44 | yes |
| 7.0 | 18.728 | 9.81 | −2.370 | 0.20 | 11.856 | 73.55 | 26.20 | −87.28 | −237.21 | yes |
| 9.5 | 19.166 | 17.10 | −2.942 | 0.20 | 11.786 | 73.11 | 25.10 | −89.30 | −240.20 | yes |

The static energy is fitted by a third-order Birch–Murnaghan curve, which gives the calculated pressures within 0.05 GPa, and the phonons' free energy by a parabola, which misses it at 300 K by at most 0.149 meV per atom. Their sum F is least at the equilibrium volume. There B = V·∂²F/∂V², α = (∂s/∂V)/B with s the entropy, and Cp = Cv + T·V·B·α².

| T (K) | Volume (Å³/atom) | B (GPa) | α volume (10⁻⁶/K) | The same to first order | Cp (J/(K mol of atoms)) |
| --- | --- | --- | --- | --- | --- |
| 0 | 17.5984 | 44.7 | 0.0 | 0.0 | 0.000 |
| 50 | 17.6024 | 44.6 | 10.9 | 19.9 | 6.821 |
| 75 | 17.6081 | 44.5 | 14.4 | 25.1 | 9.656 |
| 100 | 17.6149 | 44.4 | 16.7 | 28.2 | 11.580 |
| 125 | 17.6229 | 44.2 | 18.5 | 30.4 | 13.145 |
| 150 | 17.6314 | 44.1 | 20.1 | 32.1 | 14.520 |
| 200 | 17.6502 | 43.8 | 22.6 | 34.7 | 16.797 |
| 250 | 17.6707 | 43.5 | 24.4 | 36.5 | 18.499 |
| 300 | 17.6929 | 43.2 | 25.6 | 37.6 | 19.747 |
| 350 | 17.7162 | 42.9 | 26.5 | 38.4 | 20.665 |
| 400 | 17.7401 | 42.5 | 27.3 | 39.0 | 21.352 |
| 450 | 17.7645 | 42.2 | 27.8 | 39.4 | 21.875 |
| 500 | 17.7896 | 41.8 | 28.3 | 39.7 | 22.283 |
| 600 | 17.8402 | 41.2 | 29.0 | 40.1 | 22.875 |
| 700 | 17.8931 | 40.5 | 29.6 | 40.3 | 23.287 |
| 800 | 17.9466 | 39.8 | 30.2 | 40.5 | 23.601 |
| 900 | 18.0012 | 39.1 | 30.7 | 40.6 | 23.854 |
| 1000 | 18.0569 | 38.4 | 31.1 | 40.7 | 24.069 |

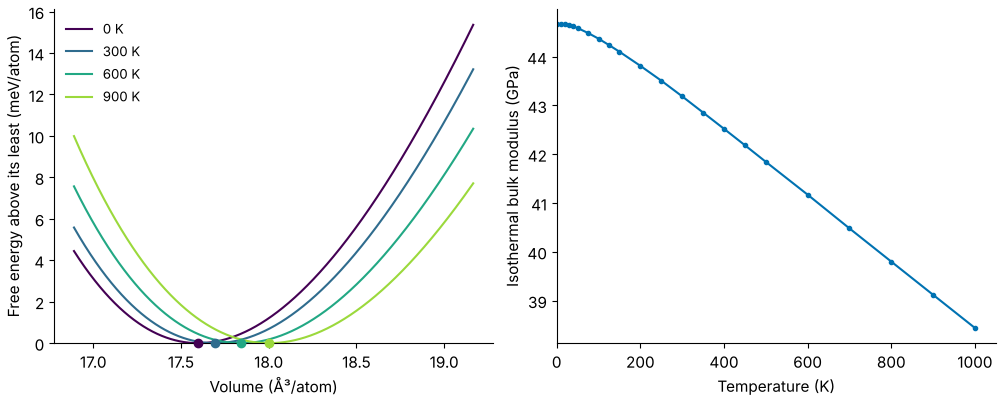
The fitted quasi-harmonic free energy of S429 against volume, each curve measured from its own lowest value, with a dot on each minimum that lies inside the range (left). The bulk modulus is the curvature at the minimum (right).

#### Error bars

The first-order calculation was repeated with a supercell of 972 atoms, a mesh of 14×6×4 and strains of ±1.0%. Its lowest mode is 0.32 THz. At 300 K the two runs give the following.

| Run | α along a (10⁻⁶/K) | along b | along c | α volume | γ = αBV/Cv | Static B (GPa) | Cp (J/(K mol of atoms)) | Entropy (J/(K mol of atoms)) |
| --- | --- | --- | --- | --- | --- | --- | --- | --- |
| Main | 8.58 | 3.37 | 25.66 | 37.61 | 0.95 | 46.90 | 19.91 | 27.58 |
| Repeated | 9.27 | 0.39 | 24.27 | 33.93 | 0.84 | 46.01 | 19.88 | 27.57 |

The fit over volume was repeated without an outer volume.

| Fit | B (GPa) | α volume (10⁻⁶/K) |
| --- | --- | --- |
| All volumes | 43.19 | 25.62 |
| Without the smallest | 43.28 | 26.87 |
| Without the largest | 43.14 | 25.66 |

| Value | Source | Arithmetic | Change |
| --- | --- | --- | --- |
| Volume expansion, first order (10⁻⁶/K) | supercell, mesh and strain | 33.93 − 37.61 | −3.68 |
| Volume expansion, first order (10⁻⁶/K) | the two theories | 25.62 − 37.61 | −11.99 |
| Volume expansion, quasi-harmonic over volume (10⁻⁶/K) | the two theories | 37.61 − 25.62 | 11.99 |
| Volume expansion, quasi-harmonic over volume (10⁻⁶/K) | the fit's range | 26.87 − 25.62 | 1.25 |
| Grüneisen parameter, αBV/Cv | supercell, mesh and strain | 0.84 − 0.95 | −0.11 |
| Grüneisen parameter, αBV/Cv | the two theories | −11.99 × 0.0252, which is BV/Cv in 10⁶ K | −0.30 |
| Cp (J/(K mol of atoms)) | supercell, mesh and strain | 19.88 − 19.91 | −0.03 |
| Cp (J/(K mol of atoms)) | the expansion's bar | 2 × 12.54/37.61 × 0.28, which is Cp − Cv | 0.19 |
| Vibrational entropy (J/(K mol of atoms)) | supercell, mesh and strain | 27.57 − 27.58 | −0.01 |
| Static bulk modulus (GPa) | supercell, mesh and strain | 46.01 − 46.90 | −0.89 |
| Bulk modulus, quasi-harmonic over volume (GPa) | the fit's range | 43.28 − 43.19 | 0.09 |

A value's bar is the root of the sum of the squares of its changes, and at least one in the last place that is printed.

### The polymorph's values

| At 300 K | Value | Error bar | The bar covers |
| --- | --- | --- | --- |
| Volume expansion, first order (10⁻⁶/K) | 37.6 | ±12.5 | supercell, mesh and strain; the two theories |
| Volume expansion, quasi-harmonic over volume (10⁻⁶/K) | 25.6 | ±12.1 | the two theories; the fit's range |
| Grüneisen parameter, αBV/Cv | 0.95 | ±0.32 | supercell, mesh and strain; the two theories |
| Cp (J/(K mol of atoms)) | 19.91 | ±0.19 | supercell, mesh and strain; the expansion's bar |
| Vibrational entropy (J/(K mol of atoms)) | 27.58 | ±0.01 | supercell, mesh and strain |
| Static bulk modulus (GPa) | 46.9 | ±0.9 | supercell, mesh and strain |
| Bulk modulus, quasi-harmonic over volume (GPa) | 43.2 | ±0.1 | the fit's range |
| Cp (J/(g K)) | 0.313 | ±0.003 | supercell, mesh and strain; the expansion's bar |
| Debye temperature of the hot limit, from the mean square frequency (K) | 1382 | not calculated | nothing |

The linear expansion of S429 at 300 K, to first order and in 10⁻⁶/K, is:

| Run | Along a | Along b | Along c | Least principal value | Middle | Greatest |
| --- | --- | --- | --- | --- | --- | --- |
| Main | 8.6 | 3.4 | 25.7 | 3.4 | 8.6 | 25.7 |
| Repeated with other settings | 9.3 | 0.4 | 24.3 | 0.4 | 9.3 | 24.3 |

As a test, six supercells were drawn from the harmonic phonons' own distribution of displacements, with zero-point motion. This is the rms force that the harmonic constants miss in them, as a share of the whole, at the first of 100, 300 and 600 K where it passes 40%. The test's supercell is smaller than the phonons', and has harmonic constants of its own. A large share need not shift an element's mean frequency much.

| T (K) | All atoms of S429 | H | N | Mn | Sn |
| --- | --- | --- | --- | --- | --- |
| 100 | 40% | 45% | 40% | 26% | 23% |

No bar covers anharmonicity beyond the quasi-harmonic level or the functional's error. Even at 100 K the two routes give 28.2 and 16.7 × 10⁻⁶/K for S429, so their difference may be partly numerical. The potential has no spins, so magnetic order, its heat capacity and its coupling to the lattice are left out. In S429 40% of the rms force at 100 K isn't harmonic, so its values at that temperature and above are rough. No separate long-range electric term is added to the phonons, so the splitting of longitudinal from transverse optical modes is missing at Γ and rough near it. Values above room temperature assume that the phase survives. The electrons' heat capacity is left out.



## Powder patterns and thermal motion of polymorph S429

DFT here is VASP in r²SCAN+rVV10.

The phonons here are calculated in the learned interatomic potential that was used for the structure search.

A powder pattern is how a laboratory would recognise the phase. The lines' places follow from the cell by Bragg's law, λ = 2d sin θ, and their strengths from the structure factor F = Σ f·exp(−2π² g·U·g)·exp(2πi g·r), summed over the atoms. Here g is the reciprocal vector of length 1/d, r an atom's place, U its tensor of mean square displacements, and f its scattering strength. For X-rays f starts at the atomic number and falls with sin θ/λ, and for neutrons it's a fixed length, which doesn't grow with the atomic number. Both come from standard tables for neutral, natural atoms. The wavelength is set to λ = 1.5406 Å (copper Kα₁) throughout.

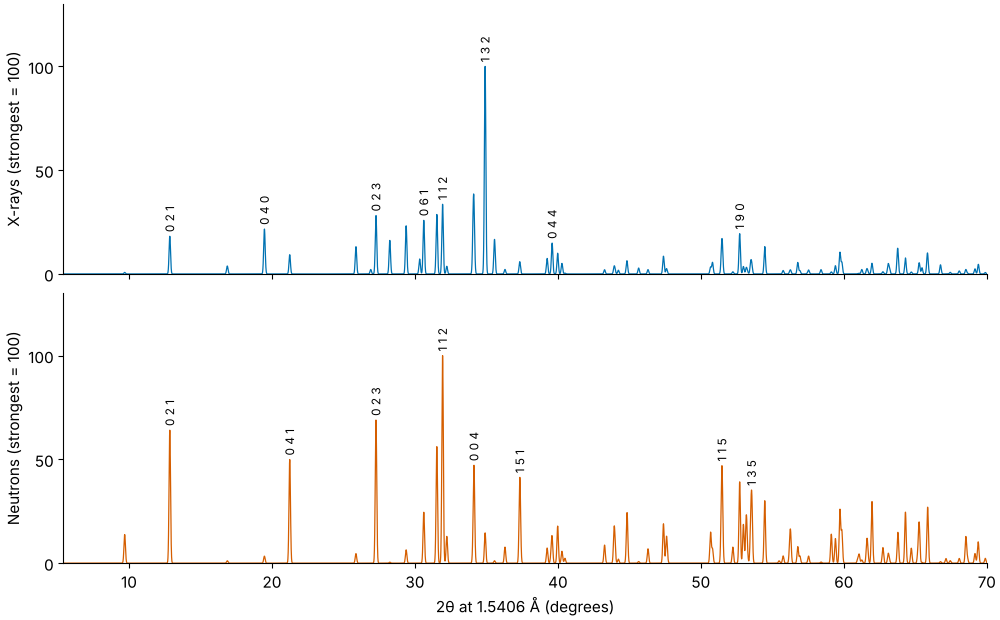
The calculated powder pattern of S429, for X-rays (top) and neutrons (bottom). Lines are given a full width of 0.12°, and some strong peaks are labelled, in the conventional cell of S429, by the reflection that adds the most at their top.

### Polymorph S429

DFT's static cell, in Cmc2_1, has a = 3.354, b = 18.197 and c = 10.409 Å, with α = 90.0°, β = 90.0° and γ = 90.0°. The thermal strain comes from the learned potential's phonons in twelve strained cells. To first order it is the elastic compliance times Σ E·γ/V, where E is a mode's energy with its zero-point part, γ its Grüneisen tensor and V the volume. At 300 K that gives 0.36%, 0.14% and 0.86% along a, b and c. The cell then has a = 3.366, b = 18.222 and c = 10.499 Å, with α = 90.0°, β = 90.0° and γ = 90.0°, which is 1.4% larger in volume. The fractional coordinates are left as DFT's.

#### Thermal motion

An atom of mass m has U = Σ E·e·e*/(m·ω²), averaged over the mesh's wave vectors and summed over the branches, where E is a mode's energy with its zero-point part and e the atom's part of its eigenvector. These come from the learned potential's harmonic phonons, on a mesh of 20×8×6. A finite mesh misses a little of the longest waves' motion. At 300 K the distinct sites have the following, in Å², with B = 8π²U for the mean.

| Element and Wyckoff letter | x | y | z | Least U | Middle | Greatest | Mean U | B |
| --- | --- | --- | --- | --- | --- | --- | --- | --- |
| H a | 0.5000 | 0.1265 | 0.5365 | 0.0179 | 0.0387 | 0.0435 | 0.0334 | 2.64 |
| N a | 0.0000 | 0.1507 | 0.9148 | 0.0077 | 0.0102 | 0.0107 | 0.0095 | 0.75 |
| N a | 0.0000 | 0.2823 | 0.6733 | 0.0081 | 0.0084 | 0.0115 | 0.0093 | 0.74 |
| N a | 0.5000 | 0.1222 | 0.6349 | 0.0105 | 0.0119 | 0.0155 | 0.0126 | 1.00 |
| Mn a | 0.5000 | 0.3300 | 0.2107 | 0.0101 | 0.0102 | 0.0111 | 0.0105 | 0.83 |
| Sn a | 0.5000 | 0.0058 | 0.6760 | 0.0113 | 0.0144 | 0.0201 | 0.0153 | 1.21 |
| Sn a | 0.0000 | 0.1617 | 0.2663 | 0.0081 | 0.0085 | 0.0123 | 0.0096 | 0.76 |
| Sn a | 0.0000 | 0.2837 | 0.4696 | 0.0067 | 0.0072 | 0.0099 | 0.0079 | 0.63 |
| Sn a | 0.5000 | 0.4665 | 0.4282 | 0.0096 | 0.0148 | 0.0150 | 0.0131 | 1.04 |

| T (K) | Mean U of H | Mean U of N | Mean U of Mn | Mean U of Sn |
| --- | --- | --- | --- | --- |
| 0 | 0.0200 | 0.0035 | 0.0023 | 0.0017 |
| 100 | 0.0228 | 0.0051 | 0.0041 | 0.0041 |
| 200 | 0.0276 | 0.0076 | 0.0072 | 0.0078 |
| 300 | 0.0334 | 0.0105 | 0.0105 | 0.0115 |
| 400 | 0.0399 | 0.0135 | 0.0138 | 0.0153 |
| 600 | 0.0541 | 0.0197 | 0.0206 | 0.0228 |
| 900 | 0.0768 | 0.0292 | 0.0308 | 0.0342 |

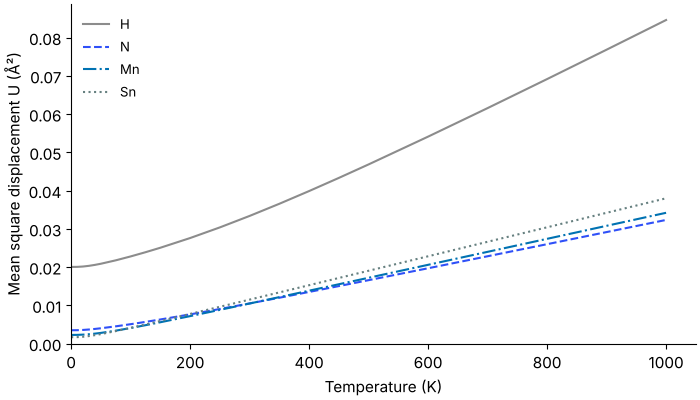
The harmonic mean square displacement along one direction in S429, averaged over directions and over each element's atoms. What remains at 0 K is zero-point motion.

#### The strongest X-ray line, worked through

For 1 3 2, d = 2.5680 Å, so 2θ = 34.91° and sin θ/λ = 0.1947 per Å. Each element's sum is over its atoms in the calculated cell of 18, and holds their phases and thermal factors.

| Element | f (electrons) | Sum, real part | Imaginary part |
| --- | --- | --- | --- |
| H | 0.58 | 1.168 | 0.577 |
| N | 4.64 | −1.684 | 3.827 |
| Mn | 19.19 | 1.703 | −0.918 |
| Sn | 40.62 | 5.069 | −2.776 |

Adding f times each sum gives |F| = 257.2 electrons. The line's strength is |F|² times the number of equivalent reflections, 8, times the Lorentz and polarisation factor (1 + cos²2θ)/(sin²θ·cos θ) = 19.5. Neutrons have the same form without the factor 1 + cos²2θ.

#### Lines

From 2θ = 3.1° to 70°, 94 distinct reflections reach 1% of the strongest for X-rays or for neutrons. Reflections that overlap are listed apart.

| h k l | d (Å) | 2θ (°) | Equivalents | X-ray F (electrons) | X-ray strength (strongest = 100) | Neutron F (fm) | Neutron strength (strongest = 100) |
| --- | --- | --- | --- | --- | --- | --- | --- |
| 0 2 0 | 9.1110 | 9.70 | 2 | 11.7 | 0.7 | 11.4 | 13.8 |
| 0 2 1 | 6.8811 | 12.85 | 4 | 54.7 | 18.2 | 23.1 | 64.1 |
| 0 0 2 | 5.2493 | 16.88 | 2 | 46.9 | 3.8 | 5.7 | 1.1 |
| 0 4 0 | 4.5555 | 19.47 | 2 | 121.5 | 19.2 | 11.0 | 3.2 |
| 0 2 2 | 4.5484 | 19.50 | 4 | 33.4 | 2.9 | 2.0 | 0.2 |
| 0 4 1 | 4.1790 | 21.24 | 4 | 65.3 | 9.3 | 33.4 | 49.9 |
| 0 4 2 | 3.4406 | 25.87 | 4 | 95.6 | 13.1 | 12.3 | 4.6 |
| 1 1 0 | 3.3104 | 26.91 | 4 | 40.2 | 2.1 | 1.2 | 0.0 |
| 0 2 3 | 3.2669 | 27.28 | 4 | 148.0 | 28.1 | 49.9 | 69.0 |
| 1 1 1 | 3.1572 | 28.24 | 8 | 82.3 | 16.2 | 3.0 | 0.5 |
| 0 6 0 | 3.0370 | 29.39 | 2 | 205.7 | 23.2 | 23.1 | 6.4 |
| 1 3 0 | 2.9444 | 30.33 | 4 | 83.8 | 7.2 | 0.3 | 0.0 |
| 0 6 1 | 2.9174 | 30.62 | 4 | 160.4 | 25.8 | 33.2 | 24.5 |
| 1 3 1 | 2.8351 | 31.53 | 8 | 123.3 | 28.7 | 36.5 | 56.2 |
| 1 1 2 | 2.8001 | 31.94 | 8 | 135.3 | 33.6 | 49.3 | 100.0 |
| 0 4 3 | 2.7752 | 32.23 | 4 | 64.2 | 3.7 | 25.2 | 12.9 |
| 0 6 2 | 2.6287 | 34.08 | 4 | 162.6 | 21.1 | 18.7 | 6.4 |
| 0 0 4 | 2.6247 | 34.13 | 2 | 242.9 | 23.4 | 69.1 | 43.4 |
| 1 3 2 | 2.5680 | 34.91 | 8 | 257.2 | 100.0 | 20.4 | 14.6 |
| 0 2 4 | 2.5221 | 35.57 | 4 | 151.5 | 16.7 | 8.2 | 1.1 |
| 1 5 0 | 2.4729 | 36.30 | 4 | 55.9 | 2.2 | 21.8 | 7.7 |
| 1 5 1 | 2.4070 | 37.33 | 8 | 63.8 | 5.3 | 31.3 | 30.3 |
| 1 1 3 | 2.4049 | 37.36 | 8 | 24.0 | 0.8 | 20.5 | 13.0 |
| 0 6 3 | 2.2937 | 39.25 | 4 | 113.2 | 7.5 | 22.7 | 7.3 |
| 0 8 0 | 2.2777 | 39.53 | 2 | 21.4 | 0.1 | 25.0 | 4.3 |
| 0 4 4 | 2.2742 | 39.60 | 4 | 160.9 | 14.8 | 28.2 | 11.0 |
| 1 3 3 | 2.2530 | 39.98 | 8 | 94.4 | 10.0 | 25.6 | 17.9 |
| 1 5 2 | 2.2371 | 40.28 | 8 | 68.0 | 5.1 | 14.6 | 5.7 |
| 0 8 1 | 2.2260 | 40.49 | 4 | 26.8 | 0.4 | 13.2 | 2.3 |
| 0 8 2 | 2.0895 | 43.26 | 4 | 65.6 | 2.0 | 27.1 | 8.7 |
| 1 7 0 | 2.0593 | 43.93 | 4 | 81.6 | 3.0 | 35.5 | 14.6 |
| 1 1 4 | 2.0567 | 43.99 | 8 | 40.8 | 1.5 | 15.8 | 5.8 |
| 0 2 5 | 2.0461 | 44.23 | 4 | 63.5 | 1.8 | 13.0 | 1.9 |
| 1 7 1 | 2.0208 | 44.81 | 8 | 63.4 | 3.5 | 15.0 | 5.0 |
| 1 5 3 | 2.0195 | 44.84 | 8 | 60.3 | 3.1 | 29.9 | 19.9 |
| 0 6 4 | 1.9858 | 45.65 | 4 | 82.7 | 2.8 | 8.5 | 0.8 |
| 1 3 4 | 1.9593 | 46.30 | 8 | 50.9 | 2.1 | 18.1 | 6.9 |
| 1 7 2 | 1.9171 | 47.38 | 8 | 105.8 | 8.6 | 30.6 | 19.0 |
| 0 8 3 | 1.9090 | 47.60 | 4 | 80.4 | 2.5 | 34.4 | 11.9 |
| 0 4 5 | 1.9069 | 47.65 | 4 | 25.7 | 0.2 | 13.7 | 1.9 |
| 1 5 4 | 1.7999 | 50.68 | 8 | 70.3 | 3.2 | 28.6 | 14.8 |
| 0 10 1 | 1.7954 | 50.81 | 4 | 130.1 | 5.5 | 27.4 | 6.7 |
| 1 7 3 | 1.7748 | 51.45 | 8 | 108.5 | 7.5 | 37.9 | 25.3 |
| 1 1 5 | 1.7731 | 51.50 | 8 | 136.7 | 11.8 | 40.0 | 28.2 |
| 0 0 6 | 1.7498 | 52.24 | 2 | 82.6 | 1.0 | 42.4 | 7.7 |
| 1 9 0 | 1.7350 | 52.71 | 4 | 254.2 | 19.4 | 68.0 | 39.2 |
| 0 6 5 | 1.7271 | 52.97 | 4 | 109.9 | 3.6 | 47.1 | 18.7 |
| 0 10 2 | 1.7214 | 53.16 | 4 | 79.2 | 1.8 | 39.8 | 13.2 |
| 0 8 4 | 1.7203 | 53.20 | 4 | 67.6 | 1.3 | 36.7 | 11.3 |
| 0 2 6 | 1.7184 | 53.27 | 4 | 51.9 | 0.8 | 14.8 | 1.8 |
| 1 9 1 | 1.7118 | 53.49 | 8 | 94.4 | 5.2 | 31.1 | 16.0 |
| 1 3 5 | 1.7096 | 53.56 | 8 | 81.8 | 3.9 | 41.6 | 28.6 |
| 2 0 0 | 1.6832 | 54.47 | 2 | 307.3 | 13.2 | 86.5 | 30.1 |
| 2 2 0 | 1.6552 | 55.47 | 4 | 7.0 | 0.0 | 12.0 | 1.1 |
| 1 9 2 | 1.6474 | 55.76 | 8 | 56.0 | 1.7 | 15.0 | 3.5 |
| 2 2 1 | 1.6350 | 56.21 | 8 | 37.8 | 0.7 | 20.4 | 6.4 |
| 0 4 6 | 1.6334 | 56.27 | 4 | 77.7 | 1.6 | 40.7 | 12.7 |
| 1 7 4 | 1.6201 | 56.78 | 8 | 104.5 | 5.5 | 23.0 | 8.0 |
| 0 10 3 | 1.6162 | 56.93 | 4 | 78.5 | 1.6 | 21.2 | 3.4 |
| 1 5 5 | 1.6006 | 57.54 | 8 | 61.5 | 1.9 | 15.1 | 3.4 |
| 2 4 0 | 1.5789 | 58.40 | 4 | 85.7 | 1.7 | 8.3 | 0.5 |
| 2 4 1 | 1.5613 | 59.12 | 8 | 46.0 | 1.0 | 31.4 | 14.0 |
| 1 9 3 | 1.5545 | 59.41 | 8 | 93.1 | 4.0 | 29.0 | 11.8 |
| 1 1 6 | 1.5470 | 59.73 | 8 | 151.0 | 10.3 | 42.8 | 25.5 |
| 0 8 5 | 1.5438 | 59.86 | 4 | 156.3 | 5.5 | 46.8 | 15.2 |
| 0 12 0 | 1.5185 | 60.97 | 2 | 30.1 | 0.1 | 22.1 | 1.7 |
| 0 6 6 | 1.5161 | 61.07 | 4 | 37.1 | 0.3 | 25.0 | 4.2 |
| 2 4 2 | 1.5120 | 61.26 | 8 | 70.8 | 2.1 | 10.7 | 1.5 |
| 1 3 6 | 1.5042 | 61.61 | 8 | 71.0 | 2.1 | 26.4 | 9.3 |
| 0 12 1 | 1.5029 | 61.67 | 4 | 64.5 | 0.9 | 26.9 | 4.8 |
| 2 2 3 | 1.4963 | 61.97 | 8 | 103.3 | 4.4 | 47.2 | 29.4 |
| 0 2 7 | 1.4799 | 62.73 | 4 | 72.5 | 1.1 | 34.1 | 7.5 |
| 2 6 0 | 1.4722 | 63.10 | 4 | 143.8 | 4.1 | 21.4 | 2.9 |
| 1 11 1 | 1.4717 | 63.12 | 8 | 33.6 | 0.5 | 11.7 | 1.8 |
| 1 7 5 | 1.4702 | 63.19 | 8 | 74.2 | 2.2 | 8.6 | 0.9 |
| 0 12 2 | 1.4587 | 63.75 | 4 | 201.1 | 7.9 | 18.2 | 2.1 |
| 2 6 1 | 1.4580 | 63.79 | 8 | 115.7 | 5.2 | 32.3 | 13.2 |
| 1 9 4 | 1.4474 | 64.31 | 8 | 141.7 | 7.7 | 44.4 | 24.6 |
| 2 4 3 | 1.4392 | 64.72 | 8 | 49.5 | 0.9 | 24.1 | 7.2 |
| 1 11 2 | 1.4301 | 65.18 | 8 | 21.5 | 0.2 | 19.4 | 4.6 |
| 1 5 6 | 1.4284 | 65.27 | 8 | 120.2 | 5.4 | 39.2 | 18.8 |
| 0 4 7 | 1.4246 | 65.46 | 4 | 127.5 | 3.0 | 8.1 | 0.4 |
| 2 6 2 | 1.4175 | 65.83 | 8 | 119.4 | 5.2 | 17.8 | 3.8 |
| 2 0 4 | 1.4169 | 65.87 | 4 | 173.3 | 5.5 | 62.8 | 23.8 |
| 2 2 4 | 1.4001 | 66.76 | 8 | 111.5 | 4.4 | 7.8 | 0.7 |
| 0 12 3 | 1.3930 | 67.14 | 4 | 18.2 | 0.1 | 19.4 | 2.2 |
| 0 8 6 | 1.3876 | 67.44 | 4 | 67.0 | 0.8 | 14.3 | 1.2 |
| 0 10 5 | 1.3762 | 68.07 | 4 | 92.5 | 1.5 | 19.8 | 2.3 |
| 1 11 3 | 1.3681 | 68.54 | 8 | 79.7 | 2.1 | 33.2 | 12.6 |
| 1 1 7 | 1.3661 | 68.64 | 8 | 31.2 | 0.3 | 14.4 | 2.4 |
| 2 6 3 | 1.3570 | 69.17 | 8 | 86.6 | 2.5 | 20.3 | 4.6 |
| 2 8 0 | 1.3537 | 69.37 | 4 | 13.1 | 0.0 | 24.2 | 3.3 |
| 2 4 4 | 1.3530 | 69.41 | 8 | 118.9 | 4.6 | 26.3 | 7.8 |
| 0 6 7 | 1.3448 | 69.89 | 4 | 66.5 | 0.7 | 20.4 | 2.3 |

### Limits

As a test, six supercells were drawn from the harmonic phonons' own distribution of displacements, with zero-point motion. This is the rms force that the harmonic constants miss in them, as a share of the whole, at the first of 100, 300 and 600 K where it passes 40%. The test's supercell is smaller than the phonons', and has harmonic constants of its own. A large share need not shift an element's mean frequency much.

| T (K) | All atoms of S429 | H | N | Mn | Sn |
| --- | --- | --- | --- | --- | --- |
| 100 | 40% | 45% | 40% | 26% | 23% |

Texture, absorption, anomalous scattering and diffuse scattering are left out. The neutron pattern is the nuclei's alone, with no magnetic lines. In S429 40% of the rms force at 100 K isn't harmonic, so its values at that temperature and above are rough. No separate long-range electric term is added to the phonons, so the splitting of longitudinal from transverse optical modes is missing at Γ and rough near it. Ordinary hydrogen gives neutrons a large incoherent background, and the deuteride's strengths would differ. Fluorescence from Mn would raise the background at this wavelength (copper Kα₁).

The expansion behind the warm cell proved to hang on the size of the strains used to find it, so that cell and its lines' angles are rough.

## Local structure and the atoms' vibrations of polymorph S429

The phonons here are calculated in the learned interatomic potential that was used for the structure search.

Total scattering and X-ray absorption fine structure see distances between atoms, blurred by vibration. Neighbours tend to move together, so the blur is less than their separate motions would give. For two atoms joined by the unit vector d, the mean square relative displacement is σ² = d·U₁·d + d·U₂·d − 2⟨(d·u₁)(d·u₂)⟩, where U is an atom's own mean square displacement and the last term is summed over all the phonons with their phases.

### Polymorph S429

The phonons are the learned potential's, from a supercell of 2538 atoms and a mesh of 20×8×6 wave vectors. Distances are those of its static structure, with no thermal expansion.

#### Near contacts

Each row is a set of contacts that symmetry makes equal, in the first shell of its two elements. Two elements are listed if their shortest distance is within 1.25 times the larger of their nearest-neighbour distances. A shell ends at the widest gap in their distances that begins within 1.35 times the shortest. σ² is in Å². The last column is the share of the two atoms' separate motion at 300 K that their moving together removes.

| Pair | Length (Å) | In the primitive cell | σ² at 20 K | σ² at 100 K | σ² at 200 K | σ² at 300 K | σ² at 450 K | σ² at 600 K | Correlation |
| --- | --- | --- | --- | --- | --- | --- | --- | --- | --- |
| H–N | 1.025 | 2 | 0.0053 | 0.0053 | 0.0053 | 0.0053 | 0.0053 | 0.0053 | 83% |
| Sn–H | 2.595 | 2 | 0.0151 | 0.0151 | 0.0153 | 0.0160 | 0.0179 | 0.0204 | 68% |
| Sn–H | 3.209 | 4 | 0.0162 | 0.0195 | 0.0258 | 0.0329 | 0.0444 | 0.0564 | 9% |
| Sn–H | 3.463 | 4 | 0.0242 | 0.0286 | 0.0359 | 0.0443 | 0.0582 | 0.0733 | 8% |
| Sn–H | 3.475 | 4 | 0.0249 | 0.0293 | 0.0370 | 0.0458 | 0.0605 | 0.0763 | 7% |
| Mn–N | 2.078 | 4 | 0.0033 | 0.0034 | 0.0037 | 0.0044 | 0.0056 | 0.0071 | 80% |
| Mn–N | 2.118 | 2 | 0.0037 | 0.0038 | 0.0044 | 0.0053 | 0.0070 | 0.0089 | 75% |
| Mn–N | 2.181 | 2 | 0.0041 | 0.0043 | 0.0051 | 0.0064 | 0.0086 | 0.0110 | 70% |
| Sn–N | 2.102 | 2 | 0.0026 | 0.0026 | 0.0029 | 0.0033 | 0.0042 | 0.0052 | 79% |
| Sn–N | 2.115 | 2 | 0.0028 | 0.0028 | 0.0031 | 0.0036 | 0.0046 | 0.0057 | 88% |
| Sn–N | 2.124 | 2 | 0.0027 | 0.0028 | 0.0031 | 0.0037 | 0.0048 | 0.0060 | 83% |
| Sn–N | 2.129 | 4 | 0.0027 | 0.0028 | 0.0030 | 0.0036 | 0.0046 | 0.0057 | 78% |
| Sn–N | 2.180 | 4 | 0.0030 | 0.0031 | 0.0035 | 0.0042 | 0.0056 | 0.0070 | 76% |

Where a shell is narrow, a measurement sees its thermal σ² and the static variance of its lengths added together. By kind, and split at any gap of over 0.2 Å, these are:

| Pair | Contacts in the primitive cell | Mean length (Å) | Static variance (Å²) | Thermal σ² at 20 K (Å²) | At 300 K | Range of lengths (Å) | Range of σ² at 300 K |
| --- | --- | --- | --- | --- | --- | --- | --- |
| H–N | 2 | 1.025 | 0.0000 | 0.0053 | 0.0053 | 1.025 to 1.025 | 0.0053 to 0.0053 |
| Sn–H from 2.60 Å | 2 | 2.595 | 0.0000 | 0.0151 | 0.0160 | 2.595 to 2.595 | 0.0160 to 0.0160 |
| Sn–H from 3.21 Å | 4 | 3.209 | 0.0000 | 0.0162 | 0.0329 | 3.209 to 3.209 | 0.0329 to 0.0329 |
| Sn–H from 3.46 Å | 8 | 3.469 | 0.0000 | 0.0245 | 0.0450 | 3.463 to 3.475 | 0.0443 to 0.0458 |
| Mn–N | 8 | 2.114 | 0.0018 | 0.0036 | 0.0051 | 2.078 to 2.181 | 0.0044 to 0.0064 |
| Sn–N | 14 | 2.137 | 0.0008 | 0.0028 | 0.0037 | 2.102 to 2.180 | 0.0033 to 0.0042 |

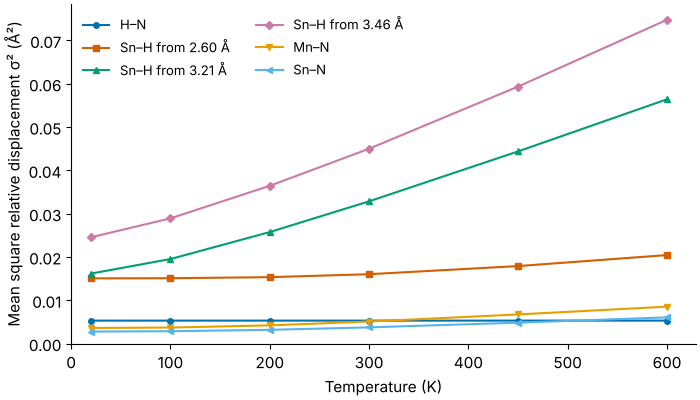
The mean σ² of each kind of near contact in S429. A stiff bond has a small value that rises slowly.

#### Pair distribution

Every pair within 13.5 Å adds a Gaussian of variance σ² at its distance. With ρᵢⱼ(r) the pairs of two elements per Å and per atom, each counted from both of its atoms, ρ the atoms per Å³ and w an element's weight, G(r) = Σ wᵢ·wⱼ·ρᵢⱼ(r)/(⟨w⟩²·r) − 4πr·ρ. Here ρ = 1/17.503. For X-rays w is taken as the atomic number, and for neutrons it is the natural element's scattering length in pymatgen's table. That length is negative for H and Mn, whose pairs with the other elements give negative peaks. At 300 K, in 1/Å²:

| r (Å) | X-rays | neutrons |
| --- | --- | --- |
| 1.20 | −0.86 | −0.94 |
| 1.30 | −0.93 | −0.93 |
| 1.40 | −1.01 | −1.01 |
| 1.50 | −1.08 | −1.08 |
| 1.60 | −1.15 | −1.15 |
| 1.70 | −1.22 | −1.22 |
| 1.80 | −1.29 | −1.29 |
| 1.90 | −1.35 | −1.42 |
| 2.00 | −0.98 | −1.39 |
| 2.10 | 0.80 | 4.59 |
| 2.20 | −0.16 | 2.87 |
| 2.30 | −1.49 | −1.31 |
| 2.40 | −1.71 | −1.72 |
| 2.50 | −1.77 | −1.79 |
| 2.60 | −1.83 | −1.86 |
| 2.70 | −1.91 | −1.90 |
| 2.80 | −1.90 | −1.94 |
| 2.90 | −1.23 | −1.76 |
| 3.00 | 0.87 | −1.03 |
| 3.10 | 2.62 | −0.70 |
| 3.20 | 2.73 | −0.53 |
| 3.30 | 3.07 | 2.41 |
| 3.40 | 3.42 | 5.01 |
| 3.50 | 2.54 | 2.99 |
| 3.60 | 2.90 | 1.59 |
| 3.70 | 2.94 | 2.23 |
| 3.80 | 1.07 | 2.49 |
| 3.90 | −0.33 | 2.57 |
| 4.00 | −0.85 | 2.19 |
| 4.10 | −1.31 | 1.00 |
| 4.20 | −1.71 | −0.56 |
| 4.30 | −1.88 | −1.99 |
| 4.40 | −1.53 | −2.53 |
| 4.50 | −0.79 | −2.42 |
| 4.60 | −0.53 | −2.65 |
| 4.70 | −0.96 | −2.92 |
| 4.80 | −1.55 | −2.27 |
| 4.90 | −1.96 | −1.35 |
| 5.00 | −1.84 | −1.15 |
| 5.10 | −1.15 | −0.90 |
| 5.20 | −0.50 | 0.15 |
| 5.30 | −0.51 | 0.57 |
| 5.40 | −0.61 | 0.09 |
| 5.50 | 0.08 | −0.06 |
| 5.60 | 0.90 | −0.37 |
| 5.70 | 1.37 | −0.54 |
| 5.80 | 1.90 | 0.43 |
| 5.90 | 2.61 | 1.60 |
| 6.00 | 3.26 | 2.22 |
| 6.10 | 2.74 | 2.54 |
| 6.20 | 1.37 | 2.39 |
| 6.30 | −0.02 | 1.18 |
| 6.40 | −1.32 | −0.74 |
| 6.50 | −1.90 | −1.97 |
| 6.60 | −1.44 | −1.89 |
| 6.70 | −0.57 | −0.80 |
| 6.80 | −0.34 | −0.22 |
| 6.90 | −0.62 | −0.67 |
| 7.00 | −0.64 | −0.53 |
| 7.10 | −0.62 | 0.47 |
| 7.20 | −0.26 | 1.54 |
| 7.30 | 0.65 | 2.22 |
| 7.40 | 0.90 | 1.78 |
| 7.50 | 0.05 | 0.53 |
| 7.60 | −0.57 | −0.52 |
| 7.70 | −0.16 | −1.09 |
| 7.80 | 0.59 | −1.38 |
| 7.90 | 0.75 | −1.75 |
| 8.00 | 0.35 | −2.10 |

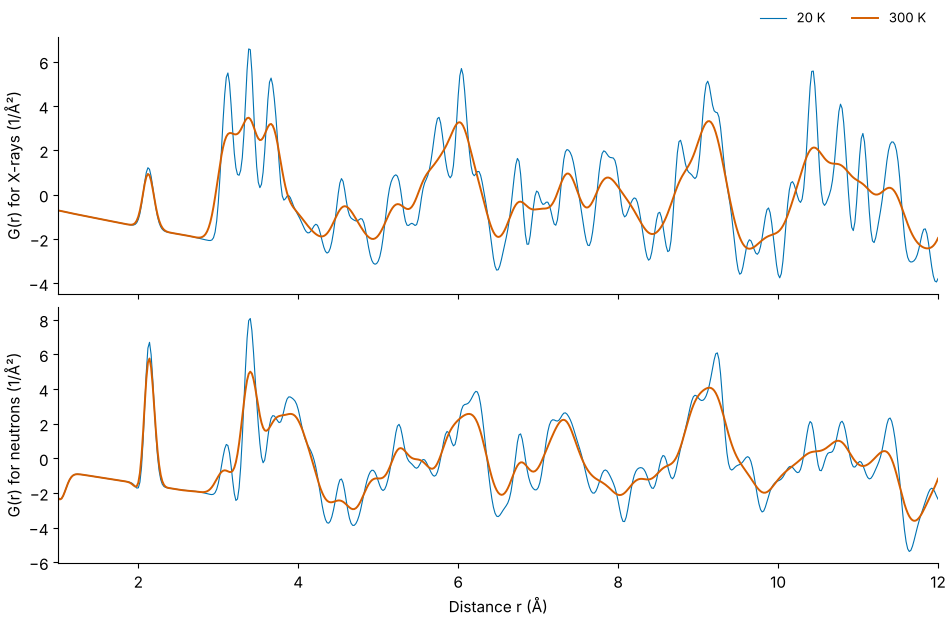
The reduced pair distribution function of S429 at 20 and 300 K, weighted for X-rays and for neutrons. The peaks' widths come from harmonic vibration alone, with no instrument's blur.

#### Kinetic energies and isotopes

An atom's kinetic energy K is half of its share of every mode's energy, and its mean force constant is its mass times its mean square angular frequency. K exceeds the classical 3kT/2 by an amount that, when hot, goes as the force constant over the mass, so among one element's sites the stiffest draws the heavy isotopes most. Modes too soft to count elsewhere are given their classical energy here. For a nominal isotope one unit heavier than the element's mean mass m, whether or not it has one, ln β = (K/kT − 3/2)/(m + 1), to first order in the mass. For the first site below at 300 K that is (147.950/25.852 − 1.5)/(1.01 + 1) = 2103.07×10⁻³. Between two phases at equilibrium the difference of their 1000 ln β is the vibrational part of the fractionation, per thousand. In the heaviest elements the nucleus's size matters more.

| Element | Atoms | Nearest neighbour (Å) | K at 20 K (meV) | K at 300 K | K at 600 K | Force constant (N/m) | 1000 ln β at 300 K | At 600 K |
| --- | --- | --- | --- | --- | --- | --- | --- | --- |
| H | 2 | 1.025 | 144.406 | 147.950 | 164.811 | 234 | 2103.07 | 840.43 |
| N | 2 | 2.124 | 43.629 | 54.691 | 86.082 | 194 | 41.02 | 10.99 |
| N | 2 | 2.102 | 42.913 | 54.113 | 85.740 | 186 | 39.53 | 10.55 |
| N | 2 | 1.025 | 45.091 | 58.000 | 89.797 | 367 | 49.54 | 15.78 |
| Mn | 2 | 2.078 | 17.470 | 42.232 | 79.344 | 158 | 2.39 | 0.62 |
| Sn | 2 | 2.115 | 8.978 | 39.839 | 78.104 | 104 | 0.34 | 0.09 |
| Sn | 2 | 2.180 | 11.050 | 40.173 | 78.270 | 135 | 0.45 | 0.12 |
| Sn | 2 | 2.102 | 14.307 | 41.141 | 78.777 | 233 | 0.76 | 0.20 |
| Sn | 2 | 2.124 | 9.694 | 39.835 | 78.096 | 102 | 0.34 | 0.09 |

### Limits

As a test, six supercells were drawn from the harmonic phonons' own distribution of displacements, with zero-point motion. This is the rms force that the harmonic constants miss in them, as a share of the whole, at the first of 100, 300 and 600 K where it passes 40%. The test's supercell is smaller than the phonons', and has harmonic constants of its own. A large share need not shift an element's mean frequency much.

| T (K) | All atoms of S429 | H | N | Mn | Sn |
| --- | --- | --- | --- | --- | --- |
| 100 | 40% | 45% | 40% | 26% | 23% |

The motion is harmonic, so the peaks are symmetric. These values have no error bar of their own. The potential has no spins, so magnetic order, its heat capacity and its coupling to the lattice are left out. In S429 40% of the rms force at 100 K isn't harmonic, so its values at that temperature and above are rough. No separate long-range electric term is added to the phonons, so the splitting of longitudinal from transverse optical modes is missing at Γ and rough near it. A shell ends at the widest gap in its distances that begins within 1.35 times the shortest. For loose contacts a small change of structure can move that end far, so their counts and means can't be compared between polymorphs. The Sn–H contacts stop at 3.475 Å, and the next is at 4.267 Å. Hydrogen's ln β is rough, since it is first order in a mass that doubles.

## Optical properties of MnSn4HN3 in polymorph S429

It is one ordered structure, in space group Cmc21.

#### Set-up

The cell has 18 atoms, and these vectors in Å, which fix the axes x, y and z and all fractional coordinates: a₁ = (-3.3545, 0.0000, 0.0000); a₂ = (-1.6772, 9.0984, 0.0000); a₃ = (0.0000, 0.0000, -10.4087). The ground state is that of r²SCAN+rVV10 in VASP, at 600 eV on a 10×4×3 mesh, with 174 valence electrons. A Hubbard U − J of 2.4 eV on the d shell of Mn is added, as calculated in VASP for this composition, chosen within the range tried to match HSE06's moment, and the structure is kept as it was relaxed, without a U and with the relaxation's own spins. That relaxation ended with no gap. The spins are parallel, as in the relaxation, which need not be the lowest order.

```
       N       E                     dE             d eps       ncg     rms          rms(c)
DAV:   1     0.472184217809E+04    0.47218E+04   -0.38856E+04 25640   0.114E+04
DAV:   2     0.194244810298E+04   -0.27794E+04   -0.24874E+04 24580   0.263E+03
DAV:   3     0.411144889967E+03   -0.15313E+04   -0.14685E+04 29672   0.980E+02
DAV:   4    -0.124341809268E+03   -0.53549E+03   -0.50729E+03 34920   0.834E+02
DAV:   5    -0.286430732727E+03   -0.16209E+03   -0.15112E+03 35608   0.557E+02
DAV:   6    -0.334189892556E+03   -0.47759E+02   -0.45280E+02 36284   0.303E+02    0.471E+01
DAV:   7    -0.280345749078E+03    0.53844E+02   -0.11928E+02 32072   0.245E+02    0.212E+01
DAV:   8    -0.285155826873E+03   -0.48101E+01   -0.77402E+01 36288   0.107E+02    0.190E+01
DAV:   9    -0.285231288805E+03   -0.75462E-01   -0.19533E+01 35328   0.731E+01    0.872E+00
DAV:  10    -0.285944592043E+03   -0.71330E+00   -0.75857E+00 36280   0.347E+01    0.910E+00
DAV:  11    -0.286053490391E+03   -0.10890E+00   -0.12090E+00 35064   0.209E+01    0.815E+00
DAV:  12    -0.286048638066E+03    0.48523E-02   -0.40416E-01 36120   0.107E+01    0.387E+00
DAV:  13    -0.286070541691E+03   -0.21904E-01   -0.19096E-01 36288   0.590E+00    0.916E-01
DAV:  14    -0.286074587593E+03   -0.40459E-02   -0.42941E-02 33168   0.654E+00    0.389E-01
DAV:  15    -0.286076729132E+03   -0.21415E-02   -0.27430E-02 35880   0.370E+00    0.273E-01
DAV:  16    -0.286076927681E+03   -0.19855E-03   -0.62767E-03 35032   0.167E+00    0.210E-01
DAV:  17    -0.286076987561E+03   -0.59880E-04   -0.26209E-03 35008   0.880E-01    0.138E-01
DAV:  18    -0.286076955030E+03    0.32532E-04   -0.68753E-04 32760   0.300E-01    0.816E-02
DAV:  19    -0.286076942942E+03    0.12087E-04   -0.30565E-04 26496   0.364E-01    0.467E-02
DAV:  20    -0.286076907970E+03    0.34973E-04   -0.81912E-05 24824   0.248E-01    0.175E-02
DAV:  21    -0.286076896270E+03    0.11700E-04   -0.39146E-05 19848   0.107E-01    0.102E-02
DAV:  22    -0.286076896613E+03   -0.34279E-06   -0.14081E-05 16632   0.729E-02
   1 F= -.28607690E+03 E0= -.28607196E+03  d E =-.986813E-02  mag=     9.6934
```

Its density was then held while many empty bands were found on other meshes. ε₂ is the sum of the squared dipoles of all the vertical transitions at each energy, broadened by Gaussians of 0.2 eV, and ε₁ follows from it by the Kramers–Kronig relation. This treats electrons and holes as independent, so it has no excitons, no local fields and no transitions that need a phonon. These are the optical run's main settings.

```
ENCUT = 600
NBANDS = 195
ISMEAR = 0
SIGMA = 0.2
ISPIN = 2
LDAU = True
LDAUL = -1 -1 2 -1
LDAUU = 0.0 0.0 2.4 0.0
METAGGA = R2SCAN
LUSE_VDW = True
BPARAM = 11.95
CPARAM = 0.0093
ICHARG = 11
LOPTICS = True
OMEGAMAX = 120
NEDOS = 12001
CSHIFT = 0.01
```

#### Convergence

Bands cross the Fermi level, so there is no gap, and the free electrons screen light with a plasma energy ωp, which their velocities at the Fermi level set. A run is complete up to its top band's lowest level, measured from the Fermi level, and VASP rounds the number of bands up to suit its processors.

On the 10×4×3 mesh VASP gives this tensor of ωp², in eV²:

```
 plasma frequency squared (from intraband transitions)
      24.427      -0.000       0.000
      -0.000       0.540       0.000
       0.000       0.000      19.876
```

On the 10×4×4 mesh VASP gives this tensor of ωp², in eV²:

```
 plasma frequency squared (from intraband transitions)
      12.331      -0.000       0.000
      -0.000       0.893      -0.000
       0.000      -0.000      12.695
```

On the 11×4×4 mesh VASP gives this tensor of ωp², in eV²:

```
 plasma frequency squared (from intraband transitions)
      29.999      -0.000       0.000
      -0.000       1.244       0.000
       0.000       0.000      16.984
```

| Mesh | Distinct points | Bands | Complete to (eV) | ωp² along x (eV²) | Along y | Along z |
| --- | --- | --- | --- | --- | --- | --- |
| 10×4×3 | 42 | 208 | 24.33 | 24.43 | 0.54 | 19.88 |
| 10×4×4 | 63 | 208 | 24.54 | 12.33 | 0.89 | 12.70 |
| 11×4×4 | 69 | 208 | 24.32 | 30.00 | 1.24 | 16.98 |

A metal's sums are rough, so the meshes are averaged. The free electrons add −ωp² / (ω (ω + iγ)) to the tensor, with an assumed damping γ of 0.1 eV. VASP's mean ωp² is 13.221 eV², whose root is 3.64 eV. That is rough, and its filling is smeared by 0.2 eV. The calculation of the carriers, which interpolates the bands to a far denser mesh, gave principal plasma energies of 0.969, 5.065 and 5.075 eV. Those are used from here on, along their own axes: 0.969 eV along (0.00, 1.00, 0.00), 5.065 eV along (1.00, 0.00, 0.00) and 5.075 eV along (0.00, 0.00, 1.00).

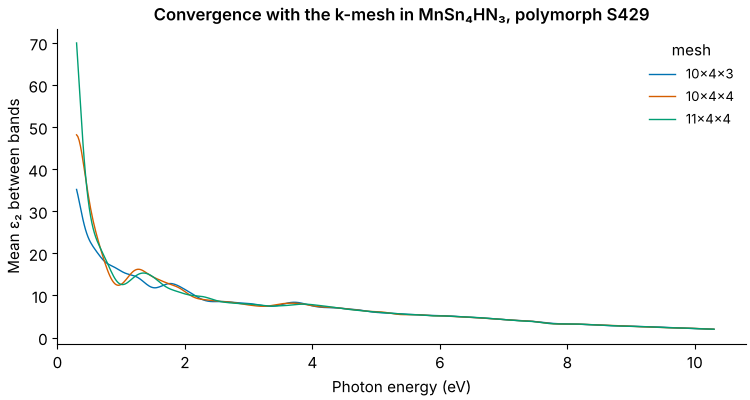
The mean ε₂ of transitions between bands on each k-mesh, as calculated, with no shift and no further smoothing.

#### The spectrum

 These are rows of VASP's imaginary part, every 0.1 eV and then every 0.5, on the 11×4×4 mesh, which has only the transitions between bands.

```
  frequency dependent IMAGINARY DIELECTRIC FUNCTION (independent particle, no local field effects) density-density
     E(ev)      X         Y         Z
    0.100000   17.329373    6.333498  155.903444
    0.200000   27.078868   10.174852  213.139263
    0.300000   26.909713   10.841642  172.305221
    0.400000   22.221948    9.894851  106.513576
    0.500000   19.422470    9.107997   63.586565
    0.600000   19.811563    8.755366   43.054932
    0.700000   20.613269    8.359048   32.278154
    0.800000   19.153428    7.911482   24.348830
    0.900000   16.295145    7.914315   17.983038
    1.000000   14.858207    8.827022   14.189959
    1.100000   15.604175   10.417859   13.215356
    1.200000   17.069058   11.903059   14.030053
    1.300000   17.779236   12.868815   15.023153
    1.400000   17.170401   13.318770   15.183812
    1.500000   15.600496   13.145916   14.532189
    1.600000   13.829844   12.413372   13.370240
    1.700000   12.350224   11.765778   12.118683
    1.800000   11.185694   11.677193   11.212719
    1.900000   10.183059   11.821439   10.554228
    2.000000    9.424012   11.786453    9.919451
    2.100000    9.007208   11.602208    9.539723
    2.200000    8.632433   11.491911    9.551481
    2.300000    7.949277   11.448411    9.624908
    2.400000    7.097214   11.196038    9.440697
    2.500000    6.489475   10.751604    9.070345
    2.600000    6.269415   10.351436    8.743602
    2.700000    6.319475    9.992177    8.483970
    2.800000    6.551712    9.670147    8.223671
    2.900000    6.852113    9.414158    7.964780
    3.000000    7.049598    9.145384    7.714270
    3.100000    7.084107    8.886533    7.478446
    3.200000    6.996782    8.680238    7.276291
    3.300000    6.931904    8.487042    7.138105
    3.400000    7.078116    8.296014    7.099188
    3.500000    7.393601    8.095078    7.162288
    3.600000    7.688883    7.929142    7.303020
    3.700000    7.900553    7.967711    7.469708
    3.800000    7.959184    8.277741    7.522078
    3.900000    7.760635    8.682983    7.371633
    4.000000    7.368973    8.949831    7.139520
    4.100000    6.999603    8.970453    6.960960
    4.200000    6.788622    8.791620    6.804307
    4.300000    6.649819    8.588169    6.559142
    4.400000    6.451782    8.521912    6.186620
    4.500000    6.182241    8.572724    5.763767
    4.600000    5.909715    8.623485    5.401870
    4.700000    5.720736    8.603402    5.144504
    4.800000    5.617177    8.500962    4.953652
    4.900000    5.514076    8.354509    4.771929
    5.000000    5.395042    8.203665    4.592598
    5.100000    5.314881    8.041590    4.446276
    5.200000    5.261958    7.862452    4.332890
    5.300000    5.162457    7.699561    4.218206
    5.400000    5.021102    7.577873    4.106589
    5.500000    4.933506    7.492003    4.053477
    5.600000    4.909745    7.365932    4.079010
    5.700000    4.859752    7.087408    4.139921
    5.800000    4.787373    6.716220    4.198707
    5.900000    4.781455    6.470918    4.258027
    6.000000    4.813897    6.389453    4.300365
    6.100000    4.765175    6.307265    4.287878
    6.200000    4.619930    6.185490    4.253665
    6.300000    4.457939    6.107534    4.257198
    6.400000    4.341839    6.045726    4.279154
    6.500000    4.311906    5.901333    4.278982
    6.600000    4.355013    5.656261    4.247447
    6.700000    4.383566    5.378487    4.178106
    6.800000    4.337694    5.140572    4.090740
    6.900000    4.234790    4.952119    4.020335
    7.000000    4.109453    4.781821    3.955782
    7.100000    3.973588    4.631840    3.859241
    7.200000    3.832594    4.540566    3.739799
    7.300000    3.725291    4.501068    3.647553
    7.400000    3.659246    4.428570    3.576134
    7.500000    3.551192    4.256556    3.454484
    7.600000    3.361090    4.025928    3.270212
    7.700000    3.180596    3.830018    3.095769
    7.800000    3.100969    3.715898    2.989468
    7.900000    3.108007    3.675801    2.957625
    8.000000    3.121170    3.675241    2.976272
    8.100000    3.061864    3.664844    3.004313
    8.200000    2.935247    3.627111    3.006149
    8.300000    2.833260    3.579066    2.960030
    8.400000    2.808062    3.506880    2.858679
    8.500000    2.823070    3.384444    2.736455
    8.600000    2.831623    3.228275    2.647353
    8.700000    2.821052    3.078659    2.597636
    8.800000    2.790905    2.961159    2.554328
    8.900000    2.743832    2.875562    2.510245
    9.000000    2.698612    2.810660    2.489926
    9.100000    2.679600    2.746692    2.491640
    9.200000    2.675932    2.661558    2.468512
    9.300000    2.651528    2.554890    2.389419
    9.400000    2.613749    2.448750    2.289156
    9.500000    2.589102    2.369854    2.221888
    9.600000    2.556703    2.323452    2.191662
    9.700000    2.493627    2.292452    2.170172
    9.800000    2.411395    2.256840    2.145348
    9.900000    2.325182    2.201113    2.120583
   10.000000    2.247998    2.128071    2.092366
   10.100000    2.180224    2.055784    2.049667
   10.200000    2.106726    1.998439    1.993687
   10.300000    2.028248    1.965431    1.946581
   10.500000    1.936166    1.903205    1.860565
   11.000000    1.660552    1.747181    1.637527
   11.500000    1.481919    1.484355    1.476807
   12.000000    1.322871    1.243086    1.338669
   12.500000    1.220529    1.099494    1.379917
   13.000000    1.157304    1.023358    1.328470
   13.500000    1.006261    0.939484    1.271317
   14.000000    0.833792    0.844545    1.117029
   14.500000    0.721671    0.798546    1.021347
   15.000000    0.680409    0.724673    0.827555
   15.500000    0.615203    0.623532    0.730818
   16.000000    0.541625    0.527145    0.623282
   16.500000    0.517519    0.474700    0.543628
   17.000000    0.465880    0.435115    0.482685
   17.500000    0.385384    0.437797    0.417890
   18.000000    0.364444    0.397768    0.386450
   18.500000    0.330437    0.372353    0.362921
   19.000000    0.309603    0.340501    0.345050
   19.500000    0.296145    0.326679    0.333230
   20.000000    0.284238    0.308886    0.320377
   20.500000    0.277441    0.286997    0.298801
   21.000000    0.270836    0.285994    0.269465
   21.500000    0.257968    0.267926    0.270377
   22.000000    0.289204    0.284122    0.301026
   22.500000    0.301522    0.299278    0.310939
   23.000000    0.357040    0.341081    0.379217
   23.500000    0.379093    0.380090    0.419055
   24.000000    0.347028    0.357502    0.374778
```

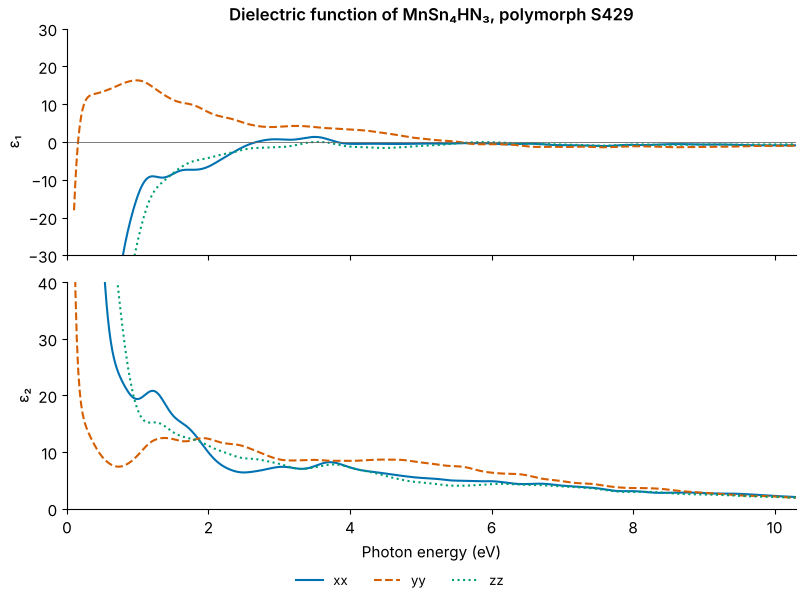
The real (top) and imaginary (bottom) diagonal parts of the dielectric tensor from independent transitions in r²SCAN+rVV10+U, with the free electrons' term. It is drawn from 0.1 eV, with the scales cut.

The table gives the tensor that results, in the axes above, each value as a mean over 0.02 eV. The complex index is n + ik = √ε, the absorption coefficient is α = 4πk/λ, and the reflectance face on is |(√ε − 1)/(√ε + 1)|². In the table n, k and α are those of the mean of the tensor's diagonal, and R is the mean over its three principal polarisations.

| Energy (eV) | ε₁ xx | ε₁ yy | ε₁ zz | ε₂ xx | ε₂ yy | ε₂ zz | n | k | α (1/µm) | R (%) |
| --- | --- | --- | --- | --- | --- | --- | --- | --- | --- | --- |
| 0.2 | -454.18 | 6.71 | -441.24 | 317.19 | 18.46 | 349.43 | 6.237 | 18.307 | 37.11 | 79.2 |
| 0.3 | -230.57 | 11.94 | -227.24 | 145.96 | 13.53 | 168.37 | 4.234 | 12.906 | 39.24 | 76.2 |
| 0.4 | -144.54 | 12.76 | -139.98 | 81.90 | 11.02 | 100.46 | 3.209 | 10.044 | 40.72 | 74.4 |
| 0.5 | -95.62 | 13.29 | -93.48 | 47.53 | 9.13 | 69.89 | 2.608 | 8.087 | 40.98 | 72.9 |
| 0.6 | -62.57 | 13.96 | -69.26 | 31.26 | 7.97 | 54.17 | 2.328 | 6.687 | 40.66 | 71.5 |
| 0.7 | -41.66 | 14.76 | -55.84 | 24.94 | 7.45 | 41.62 | 2.171 | 5.682 | 40.32 | 70.0 |
| 0.8 | -29.02 | 15.56 | -45.23 | 22.01 | 7.58 | 30.50 | 2.054 | 4.877 | 39.54 | 68.5 |
| 0.9 | -20.56 | 16.13 | -35.22 | 20.05 | 8.28 | 22.30 | 2.028 | 4.163 | 37.97 | 66.7 |
| 1.0 | -14.27 | 16.31 | -26.21 | 19.36 | 9.43 | 17.45 | 2.160 | 3.567 | 36.15 | 64.1 |
| 1.1 | -10.34 | 15.84 | -18.95 | 20.05 | 10.80 | 15.46 | 2.407 | 3.206 | 35.75 | 61.2 |
| 1.2 | -9.10 | 14.72 | -14.13 | 20.80 | 11.87 | 15.22 | 2.586 | 3.086 | 37.54 | 59.0 |
| 1.3 | -9.36 | 13.38 | -11.50 | 20.13 | 12.39 | 15.13 | 2.606 | 3.047 | 40.14 | 57.7 |
| 1.4 | -9.29 | 12.16 | -9.84 | 18.22 | 12.48 | 14.42 | 2.539 | 2.962 | 42.02 | 56.7 |
| 1.5 | -8.43 | 11.15 | -8.26 | 16.43 | 12.29 | 13.52 | 2.485 | 2.833 | 43.07 | 55.2 |
| 1.6 | -7.60 | 10.49 | -6.83 | 15.36 | 11.99 | 12.89 | 2.466 | 2.719 | 44.09 | 53.6 |
| 1.7 | -7.35 | 10.15 | -5.73 | 14.46 | 11.92 | 12.50 | 2.451 | 2.643 | 45.54 | 52.6 |
| 1.8 | -7.36 | 9.68 | -5.02 | 13.19 | 12.20 | 12.19 | 2.414 | 2.594 | 47.33 | 52.1 |
| 1.9 | -7.15 | 8.84 | -4.62 | 11.57 | 12.45 | 11.75 | 2.344 | 2.544 | 48.99 | 51.8 |
| 2.0 | -6.52 | 7.88 | -4.23 | 9.93 | 12.34 | 11.12 | 2.260 | 2.463 | 49.92 | 50.9 |
| 2.1 | -5.52 | 7.13 | -3.73 | 8.55 | 11.97 | 10.53 | 2.198 | 2.354 | 50.10 | 49.5 |
| 2.2 | -4.37 | 6.65 | -3.28 | 7.58 | 11.62 | 10.07 | 2.171 | 2.246 | 50.09 | 47.6 |
| 2.3 | -3.26 | 6.24 | -2.90 | 6.94 | 11.45 | 9.62 | 2.164 | 2.158 | 50.30 | 45.6 |
| 2.4 | -2.21 | 5.68 | -2.48 | 6.54 | 11.32 | 9.18 | 2.162 | 2.084 | 50.71 | 43.4 |
| 2.5 | -1.24 | 5.06 | -2.00 | 6.40 | 11.01 | 8.91 | 2.168 | 2.024 | 51.28 | 41.2 |
| 2.6 | -0.46 | 4.56 | -1.68 | 6.49 | 10.56 | 8.83 | 2.176 | 1.982 | 52.24 | 39.6 |
| 2.7 | 0.10 | 4.20 | -1.58 | 6.68 | 10.05 | 8.71 | 2.172 | 1.952 | 53.41 | 38.7 |
| 2.8 | 0.50 | 4.00 | -1.52 | 6.92 | 9.54 | 8.48 | 2.164 | 1.921 | 54.51 | 38.1 |
| 2.9 | 0.70 | 3.95 | -1.44 | 7.19 | 9.06 | 8.21 | 2.156 | 1.892 | 55.60 | 37.6 |
| 3.0 | 0.69 | 4.04 | -1.37 | 7.38 | 8.71 | 7.92 | 2.145 | 1.866 | 56.73 | 37.2 |
| 3.1 | 0.60 | 4.18 | -1.25 | 7.37 | 8.54 | 7.55 | 2.131 | 1.835 | 57.66 | 36.8 |
| 3.2 | 0.61 | 4.24 | -0.96 | 7.19 | 8.52 | 7.19 | 2.126 | 1.795 | 58.22 | 36.1 |
| 3.3 | 0.84 | 4.22 | -0.54 | 7.04 | 8.55 | 7.02 | 2.144 | 1.758 | 58.79 | 35.2 |
| 3.4 | 1.17 | 4.12 | -0.18 | 7.14 | 8.61 | 7.10 | 2.180 | 1.746 | 60.18 | 34.8 |
| 3.5 | 1.33 | 3.93 | -0.01 | 7.51 | 8.63 | 7.30 | 2.209 | 1.768 | 62.73 | 35.0 |
| 3.6 | 1.15 | 3.75 | -0.01 | 7.97 | 8.55 | 7.55 | 2.215 | 1.811 | 66.07 | 35.7 |
| 3.7 | 0.64 | 3.65 | -0.22 | 8.21 | 8.47 | 7.76 | 2.193 | 1.858 | 69.67 | 36.5 |
| 3.8 | 0.06 | 3.56 | -0.59 | 8.09 | 8.46 | 7.81 | 2.144 | 1.894 | 72.96 | 37.3 |
| 3.9 | -0.34 | 3.42 | -0.99 | 7.71 | 8.46 | 7.62 | 2.081 | 1.906 | 75.34 | 37.8 |
| 4.0 | -0.50 | 3.29 | -1.24 | 7.29 | 8.45 | 7.27 | 2.026 | 1.893 | 76.76 | 37.8 |
| 4.1 | -0.51 | 3.19 | -1.33 | 6.95 | 8.47 | 6.94 | 1.989 | 1.873 | 77.84 | 37.6 |
| 4.2 | -0.48 | 3.05 | -1.38 | 6.71 | 8.55 | 6.68 | 1.965 | 1.861 | 79.22 | 37.4 |
| 4.3 | -0.47 | 2.84 | -1.48 | 6.55 | 8.63 | 6.44 | 1.938 | 1.859 | 81.03 | 37.4 |
| 4.4 | -0.50 | 2.58 | -1.57 | 6.39 | 8.67 | 6.14 | 1.902 | 1.857 | 82.82 | 37.5 |
| 4.5 | -0.53 | 2.32 | -1.59 | 6.21 | 8.67 | 5.80 | 1.865 | 1.848 | 84.27 | 37.4 |
| 4.6 | -0.54 | 2.04 | -1.53 | 6.03 | 8.67 | 5.48 | 1.833 | 1.835 | 85.56 | 37.2 |
| 4.7 | -0.54 | 1.72 | -1.44 | 5.86 | 8.64 | 5.20 | 1.801 | 1.824 | 86.88 | 36.9 |
| 4.8 | -0.52 | 1.38 | -1.31 | 5.70 | 8.53 | 4.95 | 1.767 | 1.809 | 87.98 | 36.5 |
| 4.9 | -0.48 | 1.12 | -1.15 | 5.56 | 8.33 | 4.76 | 1.739 | 1.788 | 88.78 | 36.0 |
| 5.0 | -0.43 | 0.92 | -1.02 | 5.45 | 8.16 | 4.64 | 1.719 | 1.770 | 89.69 | 35.5 |
| 5.1 | -0.41 | 0.72 | -0.95 | 5.38 | 8.03 | 4.52 | 1.699 | 1.760 | 90.96 | 35.2 |
| 5.2 | -0.44 | 0.52 | -0.87 | 5.30 | 7.86 | 4.37 | 1.671 | 1.748 | 92.13 | 34.9 |
| 5.3 | -0.46 | 0.37 | -0.74 | 5.16 | 7.68 | 4.21 | 1.645 | 1.727 | 92.75 | 34.4 |
| 5.4 | -0.41 | 0.26 | -0.56 | 5.02 | 7.56 | 4.10 | 1.632 | 1.703 | 93.21 | 33.8 |
| 5.5 | -0.34 | 0.09 | -0.39 | 4.96 | 7.50 | 4.06 | 1.628 | 1.691 | 94.28 | 33.3 |
| 5.6 | -0.32 | -0.18 | -0.25 | 4.94 | 7.40 | 4.07 | 1.616 | 1.691 | 96.00 | 33.1 |
| 5.7 | -0.33 | -0.46 | -0.13 | 4.90 | 7.14 | 4.10 | 1.594 | 1.688 | 97.51 | 33.1 |
| 5.8 | -0.33 | -0.60 | -0.05 | 4.85 | 6.80 | 4.17 | 1.575 | 1.675 | 98.44 | 32.9 |
| 5.9 | -0.33 | -0.60 | -0.02 | 4.85 | 6.53 | 4.26 | 1.566 | 1.665 | 99.56 | 32.7 |
| 6.0 | -0.42 | -0.59 | -0.06 | 4.85 | 6.37 | 4.35 | 1.557 | 1.667 | 101.39 | 32.9 |
| 6.1 | -0.55 | -0.60 | -0.15 | 4.77 | 6.25 | 4.40 | 1.537 | 1.672 | 103.36 | 33.2 |
| 6.2 | -0.62 | -0.63 | -0.25 | 4.61 | 6.18 | 4.38 | 1.514 | 1.670 | 104.97 | 33.4 |
| 6.3 | -0.60 | -0.73 | -0.32 | 4.45 | 6.15 | 4.32 | 1.492 | 1.667 | 106.45 | 33.4 |
| 6.4 | -0.53 | -0.93 | -0.37 | 4.36 | 6.09 | 4.26 | 1.471 | 1.666 | 108.04 | 33.5 |
| 6.5 | -0.47 | -1.16 | -0.40 | 4.35 | 5.90 | 4.21 | 1.448 | 1.664 | 109.64 | 33.6 |
| 6.6 | -0.48 | -1.29 | -0.43 | 4.40 | 5.61 | 4.18 | 1.423 | 1.662 | 111.16 | 33.8 |
| 6.7 | -0.59 | -1.30 | -0.50 | 4.42 | 5.33 | 4.16 | 1.397 | 1.659 | 112.63 | 34.0 |
| 6.8 | -0.73 | -1.27 | -0.58 | 4.34 | 5.15 | 4.09 | 1.369 | 1.654 | 113.98 | 34.2 |
| 6.9 | -0.82 | -1.29 | -0.63 | 4.21 | 5.02 | 4.01 | 1.340 | 1.646 | 115.09 | 34.4 |
| 7.0 | -0.85 | -1.33 | -0.66 | 4.08 | 4.85 | 3.94 | 1.312 | 1.634 | 115.93 | 34.4 |
| 7.1 | -0.86 | -1.32 | -0.72 | 3.98 | 4.66 | 3.87 | 1.288 | 1.620 | 116.58 | 34.3 |
| 7.2 | -0.89 | -1.27 | -0.77 | 3.90 | 4.53 | 3.80 | 1.268 | 1.607 | 117.27 | 34.3 |
| 7.3 | -0.92 | -1.24 | -0.82 | 3.81 | 4.47 | 3.72 | 1.250 | 1.600 | 118.37 | 34.3 |
| 7.4 | -0.97 | -1.30 | -0.90 | 3.73 | 4.40 | 3.63 | 1.225 | 1.599 | 119.96 | 34.7 |
| 7.5 | -1.05 | -1.38 | -0.97 | 3.60 | 4.25 | 3.48 | 1.186 | 1.594 | 121.15 | 35.1 |
| 7.6 | -1.08 | -1.40 | -0.99 | 3.41 | 4.06 | 3.30 | 1.143 | 1.569 | 120.86 | 35.1 |
| 7.7 | -1.01 | -1.35 | -0.93 | 3.22 | 3.89 | 3.13 | 1.115 | 1.529 | 119.36 | 34.4 |
| 7.8 | -0.88 | -1.28 | -0.84 | 3.12 | 3.76 | 3.01 | 1.106 | 1.491 | 117.84 | 33.4 |
| 7.9 | -0.79 | -1.20 | -0.74 | 3.10 | 3.68 | 2.95 | 1.109 | 1.463 | 117.15 | 32.5 |
| 8.0 | -0.79 | -1.14 | -0.66 | 3.10 | 3.65 | 2.95 | 1.115 | 1.450 | 117.61 | 32.1 |
| 8.1 | -0.82 | -1.13 | -0.63 | 3.04 | 3.65 | 2.97 | 1.112 | 1.448 | 118.90 | 32.1 |
| 8.2 | -0.81 | -1.17 | -0.67 | 2.93 | 3.63 | 2.98 | 1.099 | 1.446 | 120.20 | 32.2 |
| 8.3 | -0.74 | -1.23 | -0.73 | 2.83 | 3.58 | 2.95 | 1.084 | 1.440 | 121.12 | 32.3 |
| 8.4 | -0.64 | -1.31 | -0.78 | 2.80 | 3.50 | 2.86 | 1.067 | 1.432 | 121.88 | 32.3 |
| 8.5 | -0.59 | -1.38 | -0.78 | 2.82 | 3.37 | 2.76 | 1.049 | 1.421 | 122.42 | 32.3 |
| 8.6 | -0.58 | -1.40 | -0.75 | 2.83 | 3.22 | 2.67 | 1.033 | 1.406 | 122.55 | 32.2 |
| 8.7 | -0.58 | -1.37 | -0.71 | 2.85 | 3.09 | 2.61 | 1.023 | 1.391 | 122.68 | 32.0 |
| 8.8 | -0.62 | -1.35 | -0.68 | 2.85 | 2.99 | 2.57 | 1.014 | 1.382 | 123.23 | 31.9 |
| 8.9 | -0.67 | -1.33 | -0.66 | 2.82 | 2.90 | 2.53 | 1.001 | 1.374 | 123.91 | 32.0 |
| 9.0 | -0.70 | -1.31 | -0.64 | 2.76 | 2.81 | 2.50 | 0.987 | 1.363 | 124.32 | 32.0 |
| 9.1 | -0.69 | -1.29 | -0.64 | 2.70 | 2.72 | 2.49 | 0.975 | 1.351 | 124.62 | 31.9 |
| 9.2 | -0.67 | -1.27 | -0.66 | 2.68 | 2.63 | 2.46 | 0.965 | 1.342 | 125.15 | 31.9 |
| 9.3 | -0.69 | -1.26 | -0.69 | 2.68 | 2.55 | 2.41 | 0.952 | 1.335 | 125.88 | 32.0 |
| 9.4 | -0.73 | -1.23 | -0.70 | 2.66 | 2.45 | 2.34 | 0.936 | 1.327 | 126.46 | 32.1 |
| 9.5 | -0.78 | -1.18 | -0.69 | 2.63 | 2.36 | 2.27 | 0.919 | 1.315 | 126.61 | 32.2 |
| 9.6 | -0.83 | -1.11 | -0.66 | 2.57 | 2.29 | 2.21 | 0.906 | 1.300 | 126.50 | 32.0 |
| 9.7 | -0.87 | -1.05 | -0.64 | 2.49 | 2.27 | 2.17 | 0.897 | 1.288 | 126.60 | 31.7 |
| 9.8 | -0.90 | -1.03 | -0.62 | 2.41 | 2.26 | 2.15 | 0.887 | 1.280 | 127.14 | 31.7 |
| 9.9 | -0.91 | -1.05 | -0.62 | 2.32 | 2.23 | 2.12 | 0.873 | 1.273 | 127.72 | 31.9 |
| 10.0 | -0.89 | -1.07 | -0.62 | 2.24 | 2.16 | 2.08 | 0.856 | 1.263 | 127.97 | 32.0 |
| 10.1 | -0.88 | -1.06 | -0.63 | 2.19 | 2.07 | 2.04 | 0.840 | 1.250 | 127.91 | 32.1 |
| 10.2 | -0.88 | -1.01 | -0.63 | 2.14 | 1.99 | 1.99 | 0.826 | 1.235 | 127.63 | 32.0 |
| 10.5 | -0.83 | -0.90 | -0.62 | 1.93 | 1.90 | 1.83 | 0.794 | 1.188 | 126.45 | 31.4 |
| 11.0 | -0.81 | -0.90 | -0.46 | 1.67 | 1.74 | 1.65 | 0.745 | 1.131 | 126.05 | 31.0 |
| 11.5 | -0.64 | -0.79 | -0.46 | 1.49 | 1.47 | 1.47 | 0.699 | 1.057 | 123.23 | 30.2 |
| 12.0 | -0.52 | -0.69 | -0.23 | 1.33 | 1.24 | 1.35 | 0.677 | 0.967 | 117.61 | 28.0 |
| 12.5 | -0.47 | -0.51 | -0.17 | 1.22 | 1.09 | 1.38 | 0.672 | 0.915 | 115.93 | 26.5 |
| 13.0 | -0.41 | -0.42 | -0.23 | 1.16 | 1.03 | 1.33 | 0.661 | 0.889 | 117.15 | 25.9 |
| 13.5 | -0.42 | -0.34 | -0.28 | 1.02 | 0.94 | 1.27 | 0.627 | 0.859 | 117.52 | 26.3 |
| 14.0 | -0.35 | -0.25 | -0.25 | 0.84 | 0.84 | 1.11 | 0.586 | 0.793 | 112.48 | 25.8 |
| 14.5 | -0.20 | -0.18 | -0.28 | 0.71 | 0.80 | 1.02 | 0.571 | 0.740 | 108.76 | 24.4 |
| 15.0 | -0.15 | -0.16 | -0.25 | 0.68 | 0.72 | 0.83 | 0.540 | 0.689 | 104.69 | 24.1 |
| 15.5 | -0.07 | -0.12 | -0.14 | 0.61 | 0.63 | 0.73 | 0.527 | 0.622 | 97.77 | 22.5 |
| 16.0 | -0.01 | -0.03 | -0.12 | 0.53 | 0.53 | 0.63 | 0.506 | 0.555 | 89.96 | 21.3 |
| 16.5 | 0.07 | 0.07 | -0.02 | 0.51 | 0.47 | 0.54 | 0.524 | 0.485 | 81.09 | 18.0 |
| 17.0 | 0.10 | 0.14 | 0.04 | 0.46 | 0.44 | 0.48 | 0.529 | 0.434 | 74.79 | 16.3 |
| 17.5 | 0.18 | 0.20 | 0.15 | 0.39 | 0.43 | 0.42 | 0.560 | 0.371 | 65.77 | 12.9 |
| 18.0 | 0.23 | 0.25 | 0.21 | 0.38 | 0.40 | 0.39 | 0.581 | 0.334 | 60.92 | 11.0 |
| 18.5 | 0.29 | 0.29 | 0.27 | 0.33 | 0.37 | 0.36 | 0.608 | 0.292 | 54.72 | 9.0 |
| 19.0 | 0.35 | 0.34 | 0.33 | 0.31 | 0.34 | 0.35 | 0.639 | 0.261 | 50.34 | 7.2 |
| 19.5 | 0.39 | 0.38 | 0.38 | 0.29 | 0.33 | 0.33 | 0.666 | 0.239 | 47.15 | 5.9 |
| 20.0 | 0.45 | 0.43 | 0.42 | 0.28 | 0.31 | 0.32 | 0.694 | 0.218 | 44.23 | 4.9 |
| 20.5 | 0.49 | 0.47 | 0.45 | 0.28 | 0.29 | 0.30 | 0.716 | 0.201 | 41.81 | 4.1 |
| 21.0 | 0.53 | 0.52 | 0.51 | 0.27 | 0.29 | 0.27 | 0.745 | 0.186 | 39.63 | 3.2 |
| 21.5 | 0.58 | 0.55 | 0.57 | 0.26 | 0.28 | 0.27 | 0.774 | 0.173 | 37.65 | 2.5 |
| 22.0 | 0.65 | 0.62 | 0.64 | 0.28 | 0.28 | 0.29 | 0.815 | 0.172 | 38.32 | 1.9 |
| 22.5 | 0.67 | 0.64 | 0.67 | 0.33 | 0.32 | 0.35 | 0.836 | 0.199 | 45.32 | 2.0 |
| 23.0 | 0.68 | 0.67 | 0.66 | 0.35 | 0.33 | 0.37 | 0.843 | 0.207 | 48.20 | 2.0 |
| 23.5 | 0.66 | 0.65 | 0.66 | 0.37 | 0.37 | 0.41 | 0.842 | 0.229 | 54.52 | 2.2 |
| 24.0 | 0.65 | 0.65 | 0.66 | 0.36 | 0.36 | 0.38 | 0.838 | 0.219 | 53.25 | 2.2 |

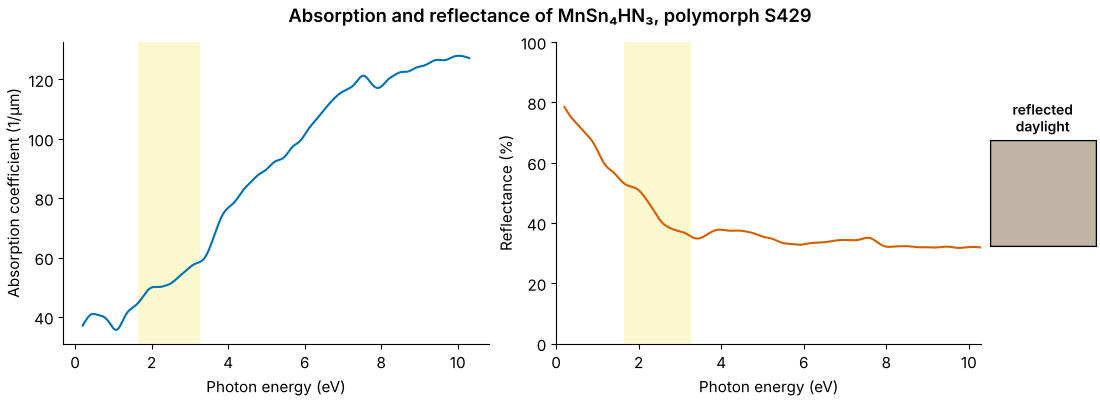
The absorption coefficient of the mean permittivity (left), and the reflectance face on as a mean over polarisations, smoothed by 0.05 eV (middle). Yellow marks the visible range. The square is the colour of reflected daylight.

Reflected daylight has the CIELAB coordinates L* 74, a* 2, b* 9, which is pale yellow.

#### Energy loss and films

A fast electron loses energy in proportion to −Im(1/ε), which peaks at a plasmon, where ε₁ passes through zero. A peak at which ε₁ stays far from zero comes from transitions between bands, and the main plasmon can lie above the range shown. Local fields, which are left out, move such peaks.

A free-standing film of thickness d passes the share |(1 − r²) e^(iδ) / (1 − r² e^(2iδ))|² of the light, with r = (√ε − 1)/(√ε + 1) and δ = 2π √ε d/λ. The table gives it in %, for the mean permittivity.

| Wavelength (nm) | 5 nm | 20 nm | 50 nm |
| --- | --- | --- | --- |
| 193 | 50.4 | 10.7 | 0.4 |
| 248 | 51.8 | 13.1 | 1.0 |
| 355 | 55.3 | 17.5 | 3.1 |
| 405 | 58.6 | 19.9 | 4.1 |
| 486 | 60.9 | 21.8 | 5.1 |
| 589 | 61.4 | 21.9 | 5.1 |
| 656 | 60.2 | 20.9 | 4.9 |
| 1064 | 65.5 | 25.9 | 7.4 |
| 1550 | 67.0 | 24.3 | 5.7 |
| 2500 | 56.9 | 14.4 | 2.6 |

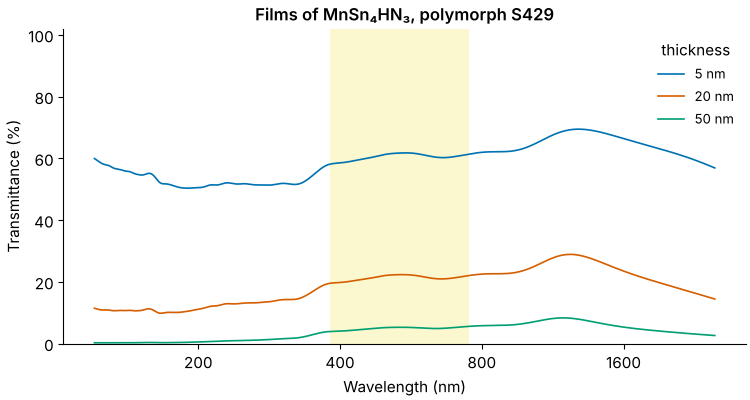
The transmittance of free-standing films of fine grains. Yellow marks the visible range.

#### Error bars

Each value was found again on each mesh alone. Its error bar is their standard deviation. The meshes are close to each other, and all have the same count along a₂, so that covers only part of the sampling's error, and not the smearing, the functional or the assumed damping. Every mesh has the carriers' plasma energies, whose own error is left out.

|  | Value | 10×4×3 | 10×4×4 | 11×4×4 | ± |
| --- | --- | --- | --- | --- | --- |
| Plasma edge along x, where ε₁ first rises through zero (eV) | 2.68 | 2.62 | 2.73 | 2.69 | 0.06 |
| Plasma edge along y, where ε₁ first rises through zero (eV) | 0.16 | 0.17 | 0.15 | 0.15 | 0.01 |
| Plasma edge along z, where ε₁ first rises through zero (eV) | 3.51 | 3.36 | 3.34 | 16.72 | 7.72 |
| Reflectance at 193 nm (%) | 33.5 | 33.5 | 33.6 | 33.5 | 0.1 |
| Reflectance at 450 nm (%) | 38.3 | 37.7 | 38.5 | 38.9 | 0.6 |
| Reflectance at 589 nm (%) | 49.4 | 50.5 | 50.3 | 47.7 | 1.5 |
| Reflectance at 1550 nm (%) | 68.5 | 67.7 | 68.6 | 68.8 | 0.6 |

#### Limits

n, k, α, the loss function and the films use the plain mean of ε, which is rough wherever ε₁ has unlike signs along the axes.





Further known sources of error: the limited number of empty bands.

## Fermi surface and conduction of MnSn4HN3 (S429)

The bands are VASP's, in r²SCAN, with a Hubbard U where the polymorph has one.

The values are those of state S429, which stands for the polymorph.

The cell, in Å, is the one relaxed in r²SCAN+rVV10, with 18 atoms. Tensors are in its Cartesian frame.

```
   -3.3545     0.0000     0.0000
   -1.6772     9.0984     0.0000
    0.0000     0.0000   -10.4087
```

The density was found in r²SCAN+U, in VASP, with plane waves to 500 eV on a 10×10×3 mesh. 2 atoms start with a moment (parallel, which needn't be the lowest order), and on the density's mesh the cell ends with 9.70 μB. The moments are kept fully ordered at every temperature. U − J is 2.4 eV on Mn, as fixed by matching HSE06's moment in this compound. The levels were then calculated on a 20×20×8 mesh, at 555 distinct points, and BoltzTraP2's Fourier series carried them to a 147×55×49 one. All that took 10952 s on 16 CPUs (AMD EPYC). These are the levels of the 8 bands that come nearest to the Fermi level, in eV from VASP's value of it, at the 120 points where one is nearest.

| k | Band 90↑ | Band 91↑ | Band 92↑ | Band 93↑ | Band 94↑ | Band 82↓ | Band 83↓ | Band 84↓ |
| --- | --- | --- | --- | --- | --- | --- | --- | --- |
| (−0.05, 0.45, 0.125) | 0.000 | 0.035 | 0.774 | 1.148 | 1.852 | 0.813 | 1.114 | 1.717 |
| (−0.05, 0.45, 0.25) | 0.000 | 0.026 | 0.626 | 1.102 | 1.728 | 0.625 | 1.113 | 1.661 |
| (−0.05, 0.4, 0) | −0.001 | 0.035 | 0.785 | 1.214 | 1.783 | 0.805 | 1.157 | 1.683 |
| (−0.05, 0.45, 0) | 0.001 | 0.037 | 0.814 | 1.178 | 1.790 | 0.857 | 1.121 | 1.672 |
| (0.35, 0.1, 0.25) | −1.285 | −0.912 | −0.848 | −0.568 | 0.154 | −1.200 | −0.648 | −0.001 |
| (−0.4, 0.1, 0.375) | −1.411 | −0.956 | −0.747 | −0.362 | 0.001 | −1.122 | −0.692 | −0.181 |
| (−0.15, 0.3, 0.5) | −0.421 | −0.001 | −0.001 | 1.459 | 1.459 | −0.230 | 1.475 | 1.475 |
| (0.5, 0.1, 0.125) | −1.398 | −1.224 | −0.835 | −0.282 | 0.002 | −1.132 | −0.461 | −0.201 |
| (−0.05, 0.4, 0.125) | −0.002 | 0.033 | 0.749 | 1.178 | 1.829 | 0.771 | 1.147 | 1.689 |
| (0.05, 0, 0) | −0.033 | 0.003 | 0.849 | 1.318 | 1.566 | 0.684 | 1.104 | 1.542 |
| (0.05, 0, 0.125) | −0.031 | 0.003 | 0.869 | 1.320 | 1.486 | 0.735 | 1.113 | 1.458 |
| (0.05, 0, 0.25) | −0.027 | 0.003 | 0.804 | 1.271 | 1.395 | 0.764 | 1.124 | 1.308 |
| (0.3, 0.15, 0.25) | −1.146 | −0.716 | −0.669 | −0.074 | 0.117 | −1.194 | −0.206 | 0.003 |
| (−0.05, 0.4, 0.25) | −0.003 | 0.025 | 0.617 | 1.111 | 1.680 | 0.614 | 1.118 | 1.581 |
| (−0.2, 0.4, 0.375) | −0.512 | −0.469 | 0.232 | 0.790 | 1.420 | 0.003 | 0.636 | 1.427 |
| (−0.05, 0.4, 0.375) | −0.003 | 0.010 | 0.296 | 1.082 | 1.318 | 0.197 | 1.123 | 1.333 |
| (−0.05, 0.45, 0.375) | 0.003 | 0.008 | 0.289 | 1.096 | 1.339 | 0.190 | 1.145 | 1.362 |
| (−0.2, 0.05, 0.5) | −0.607 | −0.003 | −0.003 | 1.028 | 1.028 | −0.280 | 0.967 | 0.968 |
| (−0.1, 0.1, 0.5) | −0.261 | −0.003 | −0.003 | 1.432 | 1.432 | −0.167 | 1.314 | 1.314 |
| (0.5, 0.05, 0.125) | −1.424 | −1.151 | −0.928 | −0.248 | −0.004 | −1.214 | −0.413 | −0.234 |
| (0.05, 0, 0.375) | −0.031 | 0.004 | 0.377 | 1.319 | 1.427 | 0.366 | 1.175 | 1.340 |
| (−0.05, 0.05, 0.375) | −0.028 | 0.004 | 0.387 | 1.204 | 1.504 | 0.365 | 1.095 | 1.384 |
| (−0.05, 0.1, 0.375) | −0.023 | 0.004 | 0.403 | 1.096 | 1.522 | 0.359 | 1.017 | 1.381 |
| (−0.05, 0.15, 0.375) | −0.018 | 0.004 | 0.414 | 1.012 | 1.479 | 0.343 | 0.968 | 1.346 |
| (−0.4, 0.3, 0.375) | −1.399 | −0.839 | −0.604 | −0.163 | 0.004 | −1.005 | −0.583 | −0.220 |
| (−0.2, 0.2, 0.5) | −0.594 | −0.004 | −0.004 | 1.065 | 1.065 | −0.307 | 0.992 | 0.992 |
| (−0.1, 0.25, 0.5) | −0.225 | −0.004 | −0.004 | 1.274 | 1.274 | −0.232 | 1.272 | 1.272 |
| (−0.05, 0.05, 0.25) | −0.028 | 0.005 | 0.811 | 1.154 | 1.515 | 0.753 | 1.067 | 1.380 |
| (−0.05, 0.2, 0.375) | −0.015 | 0.005 | 0.408 | 0.969 | 1.410 | 0.313 | 0.957 | 1.309 |
| (−0.2, 0.35, 0.375) | −0.542 | −0.424 | 0.239 | 0.788 | 1.412 | 0.005 | 0.636 | 1.421 |
| (−0.05, 0.05, 0) | −0.035 | 0.006 | 0.827 | 1.360 | 1.538 | 0.654 | 1.159 | 1.519 |
| (−0.05, 0.35, 0) | −0.006 | 0.032 | 0.754 | 1.256 | 1.774 | 0.737 | 1.198 | 1.700 |
| (0.5, 0, 0.125) | −1.435 | −1.101 | −0.984 | −0.235 | −0.006 | −1.263 | −0.391 | −0.251 |
| (−0.05, 0.05, 0.125) | −0.033 | 0.006 | 0.848 | 1.324 | 1.499 | 0.702 | 1.163 | 1.440 |
| (−0.4, 0.15, 0.375) | −1.408 | −0.911 | −0.689 | −0.287 | 0.006 | −1.073 | −0.653 | −0.199 |
| (−0.4, 0.25, 0.375) | −1.400 | −0.848 | −0.614 | −0.179 | 0.006 | −1.013 | −0.592 | −0.218 |
| (−0.1, 0.15, 0.5) | −0.243 | 0.006 | 0.006 | 1.358 | 1.358 | −0.181 | 1.281 | 1.281 |
| (−0.05, 0.35, 0.125) | −0.007 | 0.030 | 0.723 | 1.214 | 1.795 | 0.715 | 1.189 | 1.644 |
| (−0.05, 0.25, 0.375) | −0.014 | 0.007 | 0.380 | 0.973 | 1.347 | 0.276 | 0.981 | 1.285 |
| (−0.45, 0.05, 0) | −1.466 | −1.247 | −0.660 | −0.195 | −0.008 | −1.016 | −0.312 | −0.227 |
| (−0.05, 0.1, 0.25) | −0.029 | 0.008 | 0.816 | 1.057 | 1.624 | 0.727 | 1.025 | 1.445 |
| (−0.25, 0.25, 0.25) | −0.775 | −0.588 | 0.008 | 0.160 | 1.003 | −0.323 | −0.108 | 0.842 |
| (−0.4, 0.05, 0.375) | −1.407 | −1.003 | −0.811 | −0.444 | −0.008 | −1.182 | −0.725 | −0.158 |
| (−0.4, 0.2, 0.375) | −1.404 | −0.873 | −0.643 | −0.223 | 0.008 | −1.036 | −0.617 | −0.211 |
| (−0.1, 0.2, 0.5) | −0.231 | 0.008 | 0.008 | 1.303 | 1.303 | −0.203 | 1.266 | 1.266 |
| (0.5, 0.15, 0.125) | −1.370 | −1.286 | −0.739 | −0.333 | 0.009 | −1.055 | −0.513 | −0.171 |
| (0.25, 0, 0.25) | −0.807 | −0.467 | −0.193 | 0.009 | 0.942 | −0.477 | −0.154 | 0.791 |
| (−0.05, 0.3, 0.375) | −0.013 | 0.009 | 0.343 | 1.009 | 1.307 | 0.240 | 1.029 | 1.281 |
| (−0.05, 0.35, 0.375) | −0.009 | 0.010 | 0.313 | 1.051 | 1.299 | 0.213 | 1.081 | 1.299 |
| (−0.2, 0.1, 0.5) | −0.601 | 0.009 | 0.009 | 1.036 | 1.036 | −0.284 | 0.975 | 0.975 |
| (−0.2, 0.15, 0.5) | −0.596 | 0.009 | 0.009 | 1.048 | 1.049 | −0.293 | 0.984 | 0.984 |
| (−0.05, 0.1, 0.125) | −0.035 | 0.010 | 0.814 | 1.321 | 1.531 | 0.661 | 1.235 | 1.412 |
| (0.35, 0.15, 0.25) | −1.303 | −0.916 | −0.868 | −0.594 | 0.140 | −1.229 | −0.647 | −0.010 |
| (−0.05, 0.35, 0.25) | −0.010 | 0.024 | 0.613 | 1.114 | 1.634 | 0.601 | 1.120 | 1.503 |
| (−0.2, 0.3, 0.375) | −0.567 | −0.361 | 0.256 | 0.781 | 1.393 | 0.010 | 0.635 | 1.404 |
| (−0.45, 0.1, 0) | −1.451 | −1.266 | −0.557 | −0.153 | 0.011 | −0.928 | −0.266 | −0.195 |
| (−0.05, 0.1, 0) | −0.036 | 0.011 | 0.797 | 1.430 | 1.489 | 0.618 | 1.240 | 1.486 |
| (0.3, 0.1, 0.25) | −1.131 | −0.701 | −0.666 | −0.080 | 0.132 | −1.156 | −0.213 | 0.011 |
| (−0.35, 0.2, 0) | −1.303 | −0.897 | −0.854 | −0.302 | −0.012 | −1.327 | −0.702 | −0.357 |
| (−0.35, 0.2, 0.125) | −1.234 | −0.900 | −0.751 | −0.190 | 0.012 | −1.189 | −0.560 | −0.297 |
| (−0.05, 0.15, 0.25) | −0.030 | 0.012 | 0.791 | 1.011 | 1.701 | 0.685 | 1.017 | 1.467 |
| (0.5, 0.1, 0) | −1.402 | −1.208 | −0.787 | −0.013 | 0.334 | −1.102 | −0.143 | 0.217 |
| (−0.05, 0.3, 0) | −0.013 | 0.028 | 0.738 | 1.291 | 1.748 | 0.673 | 1.234 | 1.690 |
| (0.5, 0.2, 0.125) | −1.352 | −1.327 | −0.655 | −0.390 | 0.013 | −0.998 | −0.556 | −0.151 |
| (−0.25, 0.35, 0.125) | −0.827 | −0.602 | −0.013 | 0.207 | 0.715 | −0.345 | −0.120 | 0.578 |
| (0.4, 0, 0.125) | −1.345 | −1.187 | −0.798 | −0.634 | −0.014 | −1.128 | −0.922 | −0.210 |
| (−0.35, 0.25, 0.25) | −1.244 | −0.700 | −0.625 | 0.014 | 0.263 | −1.033 | −0.357 | 0.084 |
| (−0.05, 0.15, 0.125) | −0.035 | 0.015 | 0.778 | 1.305 | 1.581 | 0.630 | 1.291 | 1.404 |
| (0.5, 0.25, 0.125) | −1.349 | −1.337 | −0.613 | −0.423 | 0.015 | −0.976 | −0.573 | −0.145 |
| (−0.1, 0.05, 0.5) | −0.279 | −0.015 | −0.015 | 1.511 | 1.511 | −0.158 | 1.357 | 1.357 |
| (−0.05, 0.15, 0) | −0.035 | 0.016 | 0.769 | 1.430 | 1.515 | 0.597 | 1.303 | 1.477 |
| (−0.05, 0.3, 0.125) | −0.016 | 0.027 | 0.714 | 1.241 | 1.754 | 0.666 | 1.224 | 1.590 |
| (0.35, 0.05, 0.25) | −1.266 | −0.904 | −0.817 | −0.514 | 0.180 | −1.153 | −0.645 | 0.016 |
| (−0.05, 0.2, 0.25) | −0.029 | 0.016 | 0.733 | 1.025 | 1.696 | 0.642 | 1.038 | 1.457 |
| (−0.2, 0.25, 0.375) | −0.577 | −0.307 | 0.277 | 0.769 | 1.374 | 0.016 | 0.633 | 1.382 |
| (−0.3, 0.15, 0.25) | −1.047 | −0.702 | −0.362 | −0.017 | 0.346 | −0.766 | −0.251 | 0.125 |
| (−0.35, 0.15, 0.375) | −1.298 | −0.643 | −0.576 | −0.017 | 0.551 | −0.955 | −0.279 | 0.449 |
| (−0.05, 0.3, 0.25) | −0.018 | 0.022 | 0.629 | 1.098 | 1.621 | 0.597 | 1.105 | 1.456 |
| (0.2, 0, 0.5) | −0.612 | −0.018 | −0.018 | 1.023 | 1.023 | −0.279 | 0.961 | 0.961 |
| (−0.05, 0.2, 0.125) | −0.031 | 0.019 | 0.746 | 1.284 | 1.641 | 0.620 | 1.285 | 1.455 |
| (−0.05, 0.25, 0.25) | −0.025 | 0.019 | 0.672 | 1.063 | 1.648 | 0.610 | 1.072 | 1.445 |
| (−0.05, 0.2, 0) | −0.031 | 0.020 | 0.748 | 1.373 | 1.604 | 0.598 | 1.301 | 1.538 |
| (−0.3, 0.05, 0.125) | −1.021 | −0.808 | −0.510 | −0.367 | 0.020 | −0.952 | −0.685 | −0.190 |
| (−0.3, 0.2, 0.25) | −1.032 | −0.704 | −0.311 | 0.020 | 0.370 | −0.715 | −0.227 | 0.136 |
| (0.4, 0, 0.375) | −1.395 | −1.044 | −0.873 | −0.528 | −0.020 | −1.249 | −0.748 | −0.134 |
| (−0.4, 0.05, 0.125) | −1.375 | −1.169 | −0.745 | −0.509 | 0.021 | −1.066 | −0.838 | −0.175 |
| (0.05, 0, 0.5) | −0.225 | 0.022 | 0.022 | 1.408 | 1.409 | −0.224 | 1.267 | 1.267 |
| (−0.05, 0.05, 0.5) | −0.209 | 0.022 | 0.023 | 1.362 | 1.362 | −0.226 | 1.232 | 1.232 |
| (−0.05, 0.25, 0) | −0.023 | 0.025 | 0.737 | 1.327 | 1.687 | 0.625 | 1.268 | 1.625 |
| (−0.05, 0.25, 0.125) | −0.024 | 0.024 | 0.723 | 1.263 | 1.701 | 0.632 | 1.256 | 1.526 |
| (−0.2, 0.2, 0.375) | −0.581 | −0.268 | 0.294 | 0.754 | 1.363 | 0.024 | 0.630 | 1.362 |
| (0.1, 0, 0.5) | −0.293 | −0.024 | −0.024 | 1.576 | 1.576 | −0.154 | 1.396 | 1.396 |
| (−0.05, 0.1, 0.5) | −0.182 | 0.024 | 0.024 | 1.289 | 1.289 | −0.230 | 1.181 | 1.181 |
| (0.45, 0, 0) | −1.456 | −1.211 | −0.765 | −0.252 | −0.025 | −1.109 | −0.386 | −0.239 |
| (0.5, 0.05, 0) | −1.434 | −1.147 | −0.863 | 0.025 | 0.321 | −1.174 | −0.105 | 0.186 |
| (−0.3, 0.1, 0) | −1.085 | −0.844 | −0.462 | −0.409 | 0.025 | −0.917 | −0.838 | −0.231 |
| (−0.3, 0.35, 0.125) | −0.943 | −0.904 | −0.313 | −0.162 | 0.260 | −0.729 | −0.529 | −0.025 |
| (−0.05, 0.15, 0.5) | −0.152 | 0.026 | 0.026 | 1.212 | 1.212 | −0.239 | 1.135 | 1.135 |
| (−0.1, 0.3, 0.5) | −0.230 | −0.026 | −0.026 | 1.271 | 1.271 | −0.265 | 1.294 | 1.294 |
| (−0.45, 0.25, 0.125) | −1.482 | −1.232 | −0.394 | −0.355 | 0.157 | −0.777 | −0.577 | 0.027 |
| (−0.25, 0.3, 0.125) | −0.820 | −0.602 | −0.027 | 0.207 | 0.718 | −0.358 | −0.119 | 0.569 |
| (0.1, 0.05, 0.5) | −0.299 | −0.027 | −0.027 | 1.603 | 1.603 | −0.153 | 1.412 | 1.412 |
| (−0.05, 0.2, 0.5) | −0.129 | 0.027 | 0.027 | 1.148 | 1.148 | −0.255 | 1.107 | 1.107 |
| (−0.05, 0.25, 0.5) | −0.123 | 0.027 | 0.028 | 1.109 | 1.109 | −0.280 | 1.102 | 1.102 |
| (−0.45, 0.15, 0) | −1.439 | −1.266 | −0.466 | −0.126 | 0.028 | −0.853 | −0.251 | −0.145 |
| (−0.05, 0.3, 0.5) | −0.139 | 0.028 | 0.028 | 1.099 | 1.099 | −0.312 | 1.121 | 1.121 |
| (−0.05, 0.35, 0.5) | −0.175 | 0.028 | 0.028 | 1.114 | 1.114 | −0.345 | 1.156 | 1.156 |
| (−0.25, 0.25, 0) | −0.825 | −0.585 | −0.094 | 0.303 | 0.561 | −0.445 | −0.029 | 0.407 |
| (−0.3, 0.3, 0.125) | −0.957 | −0.896 | −0.317 | −0.171 | 0.256 | −0.732 | −0.540 | −0.029 |
| (−0.05, 0.4, 0.5) | −0.217 | 0.029 | 0.029 | 1.140 | 1.140 | −0.373 | 1.194 | 1.194 |
| (−0.05, 0.45, 0.5) | −0.247 | 0.029 | 0.030 | 1.159 | 1.159 | −0.389 | 1.220 | 1.220 |
| (−0.25, 0.2, 0) | −0.824 | −0.589 | −0.127 | 0.286 | 0.560 | −0.472 | −0.030 | 0.378 |
| (−0.2, 0.15, 0.375) | −0.583 | −0.250 | 0.301 | 0.737 | 1.366 | 0.030 | 0.624 | 1.349 |
| (0.2, 0.05, 0.5) | −0.617 | −0.030 | −0.030 | 1.020 | 1.020 | −0.279 | 0.957 | 0.957 |
| (−0.25, 0.3, 0) | −0.832 | −0.578 | −0.072 | 0.314 | 0.554 | −0.425 | −0.031 | 0.430 |
| (0.3, 0.05, 0.25) | −1.110 | −0.680 | −0.639 | −0.088 | 0.169 | −1.088 | −0.230 | 0.032 |
| (0.4, 0.05, 0.375) | −1.379 | −1.074 | −0.925 | −0.609 | −0.032 | −1.317 | −0.761 | −0.111 |
| (−0.2, 0.25, 0.5) | −0.597 | −0.032 | −0.032 | 1.082 | 1.082 | −0.324 | 0.998 | 0.998 |
| (0.15, 0.05, 0.5) | −0.470 | 0.033 | 0.033 | 1.629 | 1.629 | −0.105 | 1.480 | 1.480 |
| (−0.25, 0.35, 0) | −0.841 | −0.573 | −0.062 | 0.318 | 0.548 | −0.414 | −0.034 | 0.444 |

For the density VASP printed:

```
       N       E                     dE             d eps       ncg     rms          rms(c)
DAV:   1     0.436695841503E+04    0.43670E+04   -0.34595E+04 38424   0.102E+04
DAV:   2     0.174863507755E+04   -0.26183E+04   -0.23452E+04 37572   0.237E+03
DAV:   3     0.324081520083E+03   -0.14246E+04   -0.13616E+04 45240   0.897E+02
DAV:   4    -0.165118148382E+03   -0.48920E+03   -0.46049E+03 53272   0.771E+02
DAV:   5    -0.306388848817E+03   -0.14127E+03   -0.13289E+03 53522   0.507E+02
DAV:   6    -0.342326497199E+03   -0.35938E+02   -0.34343E+02 54560   0.248E+02    0.476E+01
DAV:   7    -0.286414875251E+03    0.55912E+02   -0.10443E+02 47844   0.213E+02    0.222E+01
DAV:   8    -0.290146309473E+03   -0.37314E+01   -0.69759E+01 54512   0.942E+01    0.193E+01
DAV:   9    -0.290009563490E+03    0.13675E+00   -0.17069E+01 51560   0.699E+01    0.872E+00
DAV:  10    -0.290836561678E+03   -0.82700E+00   -0.80438E+00 54560   0.299E+01    0.902E+00
DAV:  11    -0.290920946755E+03   -0.84385E-01   -0.11607E+00 54176   0.197E+01    0.778E+00
DAV:  12    -0.290928331446E+03   -0.73847E-02   -0.48856E-01 54512   0.117E+01    0.217E+00
DAV:  13    -0.290951145994E+03   -0.22815E-01   -0.11663E-01 53840   0.523E+00    0.917E-01
DAV:  14    -0.290957062270E+03   -0.59163E-02   -0.28185E-02 52168   0.396E+00    0.455E-01
DAV:  15    -0.290958004536E+03   -0.94227E-03   -0.15448E-02 53872   0.294E+00    0.169E-01
DAV:  16    -0.290958260270E+03   -0.25573E-03   -0.45819E-03 51976   0.132E+00    0.920E-02
DAV:  17    -0.290958320455E+03   -0.60185E-04   -0.13647E-03 47936   0.613E-01    0.747E-02
DAV:  18    -0.290958324336E+03   -0.38807E-05   -0.21802E-04 26456   0.281E-01    0.522E-02
DAV:  19    -0.290958306549E+03    0.17787E-04   -0.30851E-04 32088   0.339E-01    0.301E-02
DAV:  20    -0.290958302575E+03    0.39738E-05   -0.70380E-05 24272   0.208E-01    0.185E-02
DAV:  21    -0.290958285691E+03    0.16884E-04   -0.23874E-05 22880   0.129E-01    0.873E-03
DAV:  22    -0.290958274879E+03    0.10812E-04   -0.21634E-05 21888   0.109E-01    0.532E-03
DAV:  23    -0.290958278601E+03   -0.37216E-05   -0.19124E-05 20856   0.104E-01    0.398E-03
DAV:  24    -0.290958277058E+03    0.15424E-05   -0.13683E-05 20440   0.880E-02
   1 F= -.29095828E+03 E0= -.29095312E+03  d E =-.103126E-01  mag=     9.6960
```

### The Fermi surface

Counting the electrons on the fine mesh at 300 K puts the Fermi level −87 meV from VASP's. The sheets are:

| Band | Share of the zone filled | States per eV and cell | Speed (10⁶ m/s) | Width (eV) |
| --- | --- | --- | --- | --- |
| 90↑ | 0.885 | 0.492 | 0.42 | 1.71 |
| 91↑ | 0.813 | 0.695 | 0.43 | 1.44 |
| 92↑ | 0.520 | 0.294 | 0.69 | 2.35 |
| 93↑ | 0.357 | 0.424 | 0.72 | 2.60 |
| 94↑ | 0.153 | 0.373 | 0.95 | 2.64 |
| 82↓ | 0.611 | 0.312 | 1.1 | 2.84 |
| 83↓ | 0.428 | 0.255 | 1.0 | 2.70 |
| 84↓ | 0.235 | 0.403 | 1.1 | 2.78 |

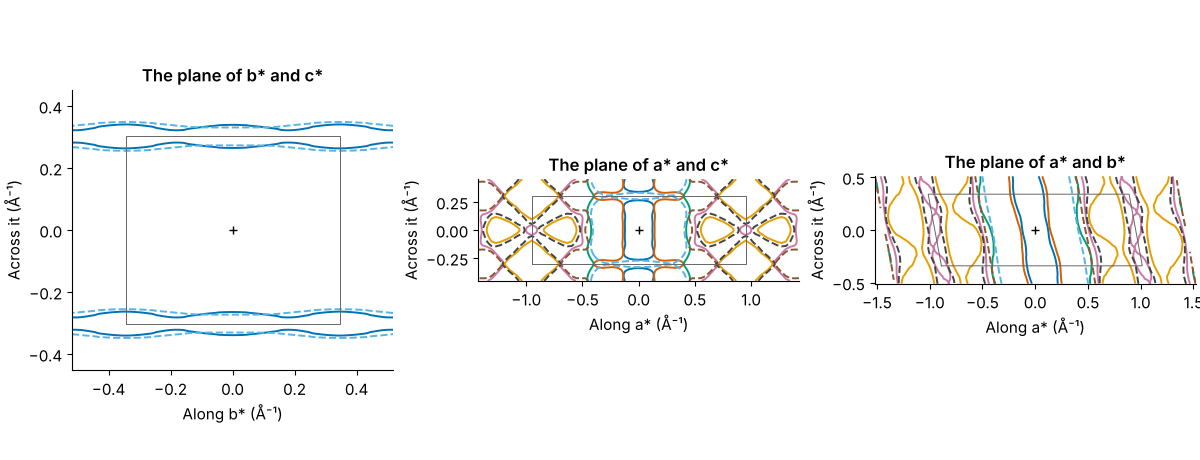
The Fermi surface of MnSn4HN3 (S429), cut by three planes through Γ, which the cross marks. The grey outline is one cell of the reciprocal lattice, whose a*, b* and c* lie along the Cartesian directions (−0.98, −0.18, 0.00), (0.00, 1.00, 0.00) and (0.00, 0.00, −1.00). Colours tell the bands apart. Dashed lines are those of spin ↓, the minority.

### Conduction

With one time τ between collisions, σ/τ = e² ∑ vv (−∂f/∂E) over a unit volume. At 300 K, in 10¹⁹ S/(m s), it is:

```
   52.430     0.000     0.000
    0.000     1.920     0.000
    0.000     0.000    52.643
```

Each principal value gives a plasma energy ħ√(σ/τε₀). With one free path λ instead, σ/λ is the same sum with each term over its speed. In 10¹⁴ S/m² it is:

```
    6.006     0.000     0.000
    0.000     0.323     0.000
    0.000     0.000     5.366
```

8 bands cross the Fermi level, with 0.18 states per eV and atom and a root mean square speed of 0.80×10⁶ m/s. The unscreened plasma energies along the principal axes are 0.97, 5.1 and 5.1 eV. The product of the resistivity and the free path is 26×10⁻¹⁶ Ω m², the inverse of the mean σ/λ, which is for grains side by side.

| T (K) | Fermi level (meV) | States per eV and atom | σ/τ (S/(m s)) | σ/τ on the coarser mesh | S (μV/K) | S on the coarser mesh |
| --- | --- | --- | --- | --- | --- | --- |
| 300 | −87 | 0.183 | 3.57×10²⁰ | 3.07×10²⁰ | −4.8 | −2.1 |
| 600 | −87 | 0.189 | 3.54×10²⁰ | 3.05×10²⁰ | −8.8 | −3.1 |
| 900 | −84 | 0.191 | 3.50×10²⁰ | 3.01×10²⁰ | −11.4 | −3.8 |

### Limits

The crystal conducts over twenty times worse along (0.00, 1.00, 0.00) than across it, so band transport hardly applies that way. Two bands touch within 0.1 eV of the Fermi level. The Fourier series rounds that crossing, which tends to make the density of states too high and the speeds too low. A mesh twice as coarse, on the same density, changes the mean σ/τ by 14%, and a Fourier series smooths the places where bands cross. Spin–orbit coupling is left out. The time between collisions wasn't calculated, since that needs the coupling to phonons, so no resistivity is predicted. One time for all carriers often gives a metal's Seebeck coefficient the wrong sign.
